# Simulated properties of Ce3Tl2Zn2O9, polymorph S27

The nominal charges in Ce3Tl2Zn2O9 are Ce +4, Tl +1, Zn +2 and O -2. A structure search gave the polymorphs and their orderings their names. “The learned potential” is the interatomic potential of that search. These logs supplement a report on the compound, whose other calculations supply the inputs that aren't derived here.

S27, an ordered state, as relaxed in r²SCAN+rVV10 with no U, in fractional coordinates:
P1; a 7.707, b 7.780, c 16.554, α 83.5, β 79.7, γ 89.9
Ce 0.198 0.851 0.501
Ce 0.686 0.852 0.506
Ce 0.881 0.551 0.665
Ce 0.510 0.142 0.329
Ce 0.514 0.646 0.334
Ce 0.375 0.559 0.671
Ce 0.687 0.351 0.500
Ce 0.199 0.354 0.495
Ce 0.372 0.065 0.668
Ce 0.996 0.652 0.340
Ce 0.003 0.132 0.336
Ce 0.888 0.076 0.661
Tl 0.831 0.922 0.163
Tl 0.330 0.523 0.928
Tl 0.600 0.226 0.045
Tl 0.836 0.562 0.951
Tl 0.551 0.722 0.075
Tl 0.049 0.259 0.838
Tl 0.292 0.979 0.943
Tl 0.092 0.253 0.076
Zn 0.559 0.761 0.801
Zn 0.592 0.291 0.801
Zn 0.290 0.946 0.200
Zn 0.340 0.403 0.192
Zn 0.730 0.965 0.883
Zn 0.094 0.795 0.799
Zn 0.788 0.442 0.199
Zn 0.137 0.653 0.122
O 0.349 0.464 0.074
O 0.789 0.648 0.260
O 0.540 0.759 0.922
O 0.349 0.800 0.754
O 0.685 0.974 0.764
O 0.611 0.548 0.757
O 0.590 0.166 0.910
O 0.500 0.901 0.254
O 0.407 0.829 0.588
O 0.908 0.827 0.597
O 0.715 0.624 0.424
O 0.232 0.628 0.411
O 0.478 0.874 0.420
O 0.478 0.371 0.413
O 0.653 0.577 0.589
O 0.654 0.086 0.588
O 0.535 0.422 0.248
O 0.277 0.863 0.096
O 0.809 0.201 0.252
O 0.269 0.176 0.242
O 0.380 0.280 0.748
O 0.841 0.295 0.740
O 0.080 0.579 0.747
O 0.094 0.033 0.740
O 0.936 0.834 0.898
O 0.181 0.576 0.236
O 0.916 0.338 0.574
O 0.407 0.335 0.582
O 0.234 0.121 0.411
O 0.718 0.117 0.419
O 0.975 0.372 0.407
O 0.969 0.874 0.428
O 0.170 0.087 0.576
O 0.167 0.579 0.580
O 0.044 0.907 0.263
O 0.948 0.520 0.098
Ce has 7 or 8 O at 2.16–2.55 Å; Tl has 2 to 4 O at 2.27–2.74 Å (uncounted ones from 2.83); Zn has 3 or 4 O at 1.90–2.14 Å.
By those neighbours, the Ce polyhedra share corners and edges with one another and form sheets; the Tl polyhedra share corners and edges with one another and form isolated groups and chains; the Zn polyhedra share corners and edges with one another and form sheets. All the bonds between cations and anions together form a three-dimensional network.

A calculation below may use another cell or other axes, or relax the structure again.

## Charges and bonding of Ce3Tl2Zn2O9 in polymorph S27

It is one ordered structure, in space group P1.

Bader's analysis divides space at the surfaces across which the electron density has no gradient, so that each nucleus has a basin. The basins were found in the density of all electrons, rebuilt from the projector-augmented waves, with the weights of Yu and Trinkle in critic2. The smooth valence density was then added up in them, since a grid can't resolve the cusps at the nuclei.

The cell has 64 atoms, and these vectors in Å, which fix the axes x, y and z and all fractional coordinates: a₁ = (7.7073, 0.0009, -0.0222); a₂ = (0.0164, 7.7797, -0.0100); a₃ = (3.0184, 1.8997, 16.1656). The density is that of r²SCAN+rVV10 in VASP at 600 eV, on a 3×2×1 mesh of k-points, and is tabulated on a grid of 144×144×288 points.

```
       N       E                     dE             d eps       ncg     rms          rms(c)
DAV:   1    -0.122759662864E+04   -0.12276E+04   -0.27235E-04  4400   0.589E-02    0.485E-02
DAV:   2    -0.122759662927E+04   -0.62878E-06   -0.22798E-05  2104   0.258E-02    0.454E-02
DAV:   3    -0.122759662716E+04    0.21076E-05   -0.44777E-06  1632   0.213E-02    0.382E-02
DAV:   4    -0.122759662502E+04    0.21423E-05   -0.59619E-06  1632   0.591E-02    0.165E-02
DAV:   5    -0.122759662565E+04   -0.62626E-06   -0.14232E-05  1632   0.190E-02
   1 F= -.12275966E+04 E0= -.12275966E+04  d E =-.710024E-76
```

This is critic2's table, with the atoms in order of atomic number. Volumes are in bohr³, each of 0.14818 Å³. The last column has the valence electrons in each basin, and the columns cp, ncp and mult, which label the sites, aren't used. Nor are Pop and Lap, the sums of the whole density and its Laplacian, which the cusps spoil.

```
* Integrated atomic properties
# Integrable properties 1 to 4
# Id   cp   ncp   Name  Z   mult     Volume            Pop             Lap          electrons
  1    1    1      O    8   --   8.61078687E+01  9.23830841E+00 -8.86439649E-01  7.23258540E+00
  2    2    2      O    8   --   8.55668756E+01  9.19344823E+00  6.51545263E-01  7.19945482E+00
  3    3    3      O    8   --   8.60618538E+01  9.21164342E+00  1.11331653E+00  7.23129364E+00
  4    4    4      O    8   --   8.59176615E+01  9.25588029E+00 -6.83145207E-02  7.24523462E+00
  5    5    5      O    8   --   9.38022269E+01  9.24951744E+00 -1.83935122E+00  7.24682880E+00
  6    6    6      O    8   --   9.13824081E+01  9.32387695E+00 -1.03455876E+00  7.24778141E+00
  7    7    7      O    8   --   9.93244437E+01  9.33217916E+00  1.67329484E+00  7.21974838E+00
  8    8    8      O    8   --   9.71155426E+01  9.25185505E+00 -7.19281371E-01  7.22173117E+00
  9    9    9      O    8   --   8.39425975E+01  9.17168547E+00 -5.67184504E-02  7.18768740E+00
  10   10   10     O    8   --   9.22708645E+01  9.24026325E+00  4.53393483E-02  7.22825122E+00
  11   11   11     O    8   --   8.34346643E+01  9.23262605E+00  5.61449130E-01  7.19973079E+00
  12   12   12     O    8   --   8.82954215E+01  9.19019814E+00 -4.01913348E-01  7.21766972E+00
  13   13   13     O    8   --   8.43808254E+01  9.20582115E+00 -6.99377961E-01  7.18531702E+00
  14   14   14     O    8   --   8.37859204E+01  9.19595038E+00  2.25118236E-01  7.18734280E+00
  15   15   15     O    8   --   8.50274826E+01  9.18732596E+00 -6.82808883E-01  7.19128361E+00
  16   16   16     O    8   --   8.75602464E+01  9.20493526E+00 -7.12188251E-01  7.21600379E+00
  17   17   17     O    8   --   8.70143206E+01  9.26449756E+00  9.42457009E-01  7.24587218E+00
  18   18   18     O    8   --   9.36390297E+01  9.20624064E+00  1.65296795E-01  7.21017101E+00
  19   19   19     O    8   --   9.84805003E+01  9.20832330E+00  1.56324556E-01  7.22344928E+00
  20   20   20     O    8   --   8.99232087E+01  9.24154498E+00 -2.17935396E-01  7.25484730E+00
  21   21   21     O    8   --   9.72350619E+01  9.20203537E+00  3.54767715E-02  7.21590117E+00
  22   22   22     O    8   --   8.45608523E+01  9.18715263E+00  6.01321448E-01  7.19017780E+00
  23   23   23     O    8   --   9.90280500E+01  9.20402189E+00  2.92206921E-01  7.22144723E+00
  24   24   24     O    8   --   8.59405727E+01  9.19260034E+00 -7.59055694E-01  7.19638716E+00
  25   25   25     O    8   --   1.10158937E+02  9.19623702E+00 -4.30822868E-01  7.19250842E+00
  26   26   26     O    8   --   9.68567225E+01  9.33735333E+00  1.22496749E+00  7.24633420E+00
  27   27   27     O    8   --   8.41757583E+01  9.20844816E+00 -5.04001246E-01  7.20930083E+00
  28   28   28     O    8   --   8.44702606E+01  9.16589858E+00 -2.17865760E-02  7.18548833E+00
  29   29   29     O    8   --   8.53247681E+01  9.17339443E+00  5.80715266E-02  7.19095246E+00
  30   30   30     O    8   --   8.55822398E+01  9.18762553E+00  1.42529393E-01  7.19481114E+00
  31   31   31     O    8   --   9.13299658E+01  9.20729526E+00 -1.14071189E-01  7.22481272E+00
  32   32   32     O    8   --   8.48889681E+01  9.19061467E+00 -1.21882908E-01  7.20868492E+00
  33   33   33     O    8   --   8.37877190E+01  9.17964320E+00  1.94162653E-01  7.19896499E+00
  34   34   34     O    8   --   8.57175659E+01  9.21729285E+00  4.26785258E-01  7.19496948E+00
  35   35   35     O    8   --   8.42763910E+01  9.17831033E+00 -8.54885763E-01  7.19514551E+00
  36   36   36     O    8   --   9.79916278E+01  9.20421392E+00 -5.69908035E-01  7.21090584E+00
  37   37   37     Zn   30  --   7.08334498E+01  2.76385705E+01  6.92846203E-02  1.07670652E+01
  38   38   38     Zn   30  --   7.34609332E+01  2.82742270E+01 -2.04158333E-01  1.07209465E+01
  39   39   39     Zn   30  --   7.42454687E+01  2.86242955E+01 -1.18813940E-01  1.07413035E+01
  40   40   40     Zn   30  --   6.85551468E+01  3.06278162E+01  1.55355747E-02  1.07567124E+01
  41   41   41     Zn   30  --   7.81554405E+01  3.11524996E+01  2.13982528E+00  1.07743026E+01
  42   42   42     Zn   30  --   7.67644966E+01  2.77736744E+01 -1.91859408E-01  1.07558132E+01
  43   43   43     Zn   30  --   7.62851833E+01  2.76081453E+01 -7.33963255E-02  1.07461803E+01
  44   44   44     Zn   30  --   7.75091280E+01  2.99726077E+01 -3.52171831E-01  1.07856012E+01
  45   45   45     Ce   58  --   1.02323252E+02  5.35716973E+01  3.49050226E-01  9.61568775E+00
  46   46   46     Ce   58  --   1.02042878E+02  5.40213326E+01 -2.00610434E-01  9.61697895E+00
  47   47   47     Ce   58  --   1.06579335E+02  5.38223479E+01  5.07457161E-01  9.64059998E+00
  48   48   48     Ce   58  --   1.06355646E+02  5.38875896E+01 -4.10970970E-01  9.61131952E+00
  49   49   49     Ce   58  --   1.06461496E+02  6.21963700E+01 -5.54808308E-01  9.62853118E+00
  50   50   50     Ce   58  --   1.05385003E+02  5.38830535E+01  8.09143819E-01  9.61078848E+00
  51   51   51     Ce   58  --   1.02030379E+02  5.43200778E+01  5.94689198E-01  9.61560620E+00
  52   52   52     Ce   58  --   1.02048229E+02  5.38386397E+01 -1.22826300E-01  9.61682703E+00
  53   53   53     Ce   58  --   1.06016408E+02  5.37238431E+01 -1.61957444E-01  9.62535872E+00
  54   54   54     Ce   58  --   1.02430967E+02  5.41501270E+01 -5.03606012E-01  9.64224389E+00
  55   55   55     Ce   58  --   1.06385450E+02  5.47316184E+01  6.00602465E-01  9.63696906E+00
  56   56   56     Ce   58  --   1.02739892E+02  5.62695659E+01  8.33668488E-01  9.64497998E+00
  57   57   57     Tl   81  --   1.80883854E+02  8.08709245E+01  8.80094271E-01  1.43182467E+01
  58   58   58     Tl   81  --   1.84165486E+02  7.59453671E+01  3.92026353E-01  1.43521108E+01
  59   59   59     Tl   81  --   2.02492012E+02  7.65406116E+01 -9.88259947E-01  1.43940191E+01
  60   60   60     Tl   81  --   1.83138843E+02  7.98988054E+01  9.59950895E-01  1.43630932E+01
  61   61   61     Tl   81  --   1.71385237E+02  7.79851244E+01 -1.75447316E+00  1.43399586E+01
  62   62   62     Tl   81  --   1.79057675E+02  7.70919172E+01  7.81492117E-01  1.43114014E+01
  63   63   63     Tl   81  --   1.88185073E+02  7.88583572E+01  4.13563973E-01  1.43311078E+01
  64   64   64     Tl   81  --   1.85381884E+02  7.82819915E+01 -1.52283311E+00  1.43671708E+01
------------------------------------------------------------------------------------------------
  Sum                            6.54565767E+03  1.84739946E+03 -2.63031819E-11  5.76000001E+02
```

critic2 took 27.1 s, reading the grids included, with 16 threads (AMD EPYC).

The basins hold 576.000 of the cell's 576 valence electrons, and fill 969.97 of its 969.97 Å³. An atom's charge is the valence count that the calculation gives it, less the electrons N in its basin. Its radius is that of a sphere of the basin's volume.

| Site | Atoms | Fractional position | Valence | N | Charge (e) | Volume (Å³) | Radius (Å) |
| --- | --- | --- | --- | --- | --- | --- | --- |
| Ce1 | 1 | 0.198 0.851 0.501 | 12 | 9.616 | +2.384 | 15.16 | 1.54 |
| Ce2 | 1 | 0.686 0.852 0.506 | 12 | 9.617 | +2.383 | 15.12 | 1.53 |
| Ce3 | 1 | 0.881 0.551 0.665 | 12 | 9.641 | +2.359 | 15.79 | 1.56 |
| Ce4 | 1 | 0.510 0.142 0.329 | 12 | 9.611 | +2.389 | 15.76 | 1.56 |
| Ce5 | 1 | 0.514 0.646 0.334 | 12 | 9.629 | +2.371 | 15.78 | 1.56 |
| Ce6 | 1 | 0.375 0.559 0.671 | 12 | 9.611 | +2.389 | 15.62 | 1.55 |
| Ce7 | 1 | 0.687 0.351 0.500 | 12 | 9.616 | +2.384 | 15.12 | 1.53 |
| Ce8 | 1 | 0.199 0.354 0.495 | 12 | 9.617 | +2.383 | 15.12 | 1.53 |
| Ce9 | 1 | 0.372 0.065 0.668 | 12 | 9.625 | +2.375 | 15.71 | 1.55 |
| Ce10 | 1 | 0.996 0.652 0.340 | 12 | 9.642 | +2.358 | 15.18 | 1.54 |
| Ce11 | 1 | 0.003 0.132 0.336 | 12 | 9.637 | +2.363 | 15.76 | 1.56 |
| Ce12 | 1 | 0.888 0.076 0.661 | 12 | 9.645 | +2.355 | 15.22 | 1.54 |
| Tl1 | 1 | 0.831 0.922 0.163 | 15 | 14.318 | +0.682 | 26.80 | 1.86 |
| Tl2 | 1 | 0.330 0.523 0.928 | 15 | 14.352 | +0.648 | 27.29 | 1.87 |
| Tl3 | 1 | 0.600 0.226 0.045 | 15 | 14.394 | +0.606 | 30.01 | 1.93 |
| Tl4 | 1 | 0.836 0.562 0.951 | 15 | 14.363 | +0.637 | 27.14 | 1.86 |
| Tl5 | 1 | 0.551 0.722 0.075 | 15 | 14.340 | +0.660 | 25.40 | 1.82 |
| Tl6 | 1 | 0.049 0.259 0.838 | 15 | 14.311 | +0.689 | 26.53 | 1.85 |
| Tl7 | 1 | 0.292 0.979 0.943 | 15 | 14.331 | +0.669 | 27.89 | 1.88 |
| Tl8 | 1 | 0.092 0.253 0.076 | 15 | 14.367 | +0.633 | 27.47 | 1.87 |
| Zn1 | 1 | 0.559 0.761 0.801 | 12 | 10.767 | +1.233 | 10.50 | 1.36 |
| Zn2 | 1 | 0.592 0.291 0.801 | 12 | 10.721 | +1.279 | 10.89 | 1.37 |
| Zn3 | 1 | 0.290 0.946 0.201 | 12 | 10.741 | +1.259 | 11.00 | 1.38 |
| Zn4 | 1 | 0.340 0.403 0.192 | 12 | 10.757 | +1.243 | 10.16 | 1.34 |
| Zn5 | 1 | 0.730 0.965 0.883 | 12 | 10.774 | +1.226 | 11.58 | 1.40 |
| Zn6 | 1 | 0.094 0.795 0.799 | 12 | 10.756 | +1.244 | 11.38 | 1.40 |
| Zn7 | 1 | 0.788 0.442 0.199 | 12 | 10.746 | +1.254 | 11.30 | 1.39 |
| Zn8 | 1 | 0.137 0.653 0.122 | 12 | 10.786 | +1.214 | 11.49 | 1.40 |
| O1 | 1 | 0.349 0.464 0.074 | 6 | 7.233 | -1.233 | 12.76 | 1.45 |
| O2 | 1 | 0.789 0.648 0.260 | 6 | 7.199 | -1.199 | 12.68 | 1.45 |
| O3 | 1 | 0.539 0.759 0.922 | 6 | 7.231 | -1.231 | 12.75 | 1.45 |
| O4 | 1 | 0.349 0.800 0.754 | 6 | 7.245 | -1.245 | 12.73 | 1.45 |
| O5 | 1 | 0.685 0.974 0.764 | 6 | 7.247 | -1.247 | 13.90 | 1.49 |
| O6 | 1 | 0.611 0.548 0.757 | 6 | 7.248 | -1.248 | 13.54 | 1.48 |
| O7 | 1 | 0.590 0.166 0.910 | 6 | 7.220 | -1.220 | 14.72 | 1.52 |
| O8 | 1 | 0.500 0.901 0.254 | 6 | 7.222 | -1.222 | 14.39 | 1.51 |
| O9 | 1 | 0.407 0.829 0.588 | 6 | 7.188 | -1.188 | 12.44 | 1.44 |
| O10 | 1 | 0.908 0.827 0.597 | 6 | 7.228 | -1.228 | 13.67 | 1.48 |
| O11 | 1 | 0.715 0.624 0.424 | 6 | 7.200 | -1.200 | 12.36 | 1.43 |
| O12 | 1 | 0.232 0.628 0.411 | 6 | 7.218 | -1.218 | 13.08 | 1.46 |
| O13 | 1 | 0.478 0.874 0.419 | 6 | 7.185 | -1.185 | 12.50 | 1.44 |
| O14 | 1 | 0.478 0.371 0.413 | 6 | 7.187 | -1.187 | 12.42 | 1.44 |
| O15 | 1 | 0.653 0.577 0.589 | 6 | 7.191 | -1.191 | 12.60 | 1.44 |
| O16 | 1 | 0.654 0.086 0.588 | 6 | 7.216 | -1.216 | 12.98 | 1.46 |
| O17 | 1 | 0.535 0.422 0.248 | 6 | 7.246 | -1.246 | 12.89 | 1.45 |
| O18 | 1 | 0.277 0.863 0.096 | 6 | 7.210 | -1.210 | 13.88 | 1.49 |
| O19 | 1 | 0.809 0.201 0.252 | 6 | 7.223 | -1.223 | 14.59 | 1.52 |
| O20 | 1 | 0.269 0.176 0.242 | 6 | 7.255 | -1.255 | 13.33 | 1.47 |
| O21 | 1 | 0.380 0.280 0.748 | 6 | 7.216 | -1.216 | 14.41 | 1.51 |
| O22 | 1 | 0.841 0.295 0.740 | 6 | 7.190 | -1.190 | 12.53 | 1.44 |
| O23 | 1 | 0.080 0.579 0.747 | 6 | 7.221 | -1.221 | 14.67 | 1.52 |
| O24 | 1 | 0.094 0.033 0.740 | 6 | 7.196 | -1.196 | 12.74 | 1.45 |
| O25 | 1 | 0.936 0.834 0.898 | 6 | 7.192 | -1.192 | 16.32 | 1.57 |
| O26 | 1 | 0.181 0.576 0.236 | 6 | 7.246 | -1.246 | 14.35 | 1.51 |
| O27 | 1 | 0.916 0.338 0.574 | 6 | 7.209 | -1.209 | 12.47 | 1.44 |
| O28 | 1 | 0.407 0.335 0.582 | 6 | 7.186 | -1.186 | 12.52 | 1.44 |
| O29 | 1 | 0.234 0.121 0.411 | 6 | 7.191 | -1.191 | 12.64 | 1.45 |
| O30 | 1 | 0.718 0.117 0.419 | 6 | 7.195 | -1.195 | 12.68 | 1.45 |
| O31 | 1 | 0.975 0.372 0.407 | 6 | 7.225 | -1.225 | 13.53 | 1.48 |
| O32 | 1 | 0.969 0.874 0.428 | 6 | 7.209 | -1.209 | 12.58 | 1.44 |
| O33 | 1 | 0.170 0.087 0.576 | 6 | 7.199 | -1.199 | 12.42 | 1.44 |
| O34 | 1 | 0.167 0.579 0.580 | 6 | 7.195 | -1.195 | 12.70 | 1.45 |
| O35 | 1 | 0.044 0.907 0.263 | 6 | 7.195 | -1.195 | 12.49 | 1.44 |
| O36 | 1 | 0.948 0.520 0.098 | 6 | 7.211 | -1.211 | 14.52 | 1.51 |

For an error bar the charges were found again in r²SCAN with lighter settings: 500 eV, a 2×2×1 mesh, a grid of 108×108×240 points and no rVV10.

```
* Integrated atomic properties
# Integrable properties 1 to 4
# Id   cp   ncp   Name  Z   mult     Volume            Pop             Lap          electrons
  1    1    1      O    8   --   8.61107828E+01  9.23264745E+00 -4.46247051E-02  7.23632101E+00
  2    2    2      O    8   --   8.56192380E+01  9.20305187E+00  2.69995658E-01  7.20323235E+00
  3    3    3      O    8   --   8.60595990E+01  9.27188992E+00  1.18606929E+00  7.23449335E+00
  4    4    4      O    8   --   8.60161895E+01  9.21788399E+00  7.67379154E-01  7.24751781E+00
  5    5    5      O    8   --   9.39807774E+01  9.25677937E+00 -1.51234898E+00  7.25038097E+00
  6    6    6      O    8   --   9.13577864E+01  9.26186734E+00  1.84083903E-01  7.24945137E+00
  7    7    7      O    8   --   9.95928732E+01  9.26478980E+00 -1.44686111E+00  7.22292266E+00
  8    8    8      O    8   --   9.72932553E+01  9.28747742E+00  6.07035395E-02  7.22661849E+00
  9    9    9      O    8   --   8.39222884E+01  9.18879084E+00  1.42978030E-01  7.18958681E+00
  10   10   10     O    8   --   9.21114482E+01  9.26183119E+00  2.28432760E-01  7.22901902E+00
  11   11   11     O    8   --   8.34497063E+01  9.19268906E+00 -2.75339110E-01  7.20184800E+00
  12   12   12     O    8   --   8.81908908E+01  9.24830582E+00  3.10905131E-01  7.21910809E+00
  13   13   13     O    8   --   8.43203487E+01  9.13399773E+00  3.36238288E-01  7.18677555E+00
  14   14   14     O    8   --   8.37838619E+01  9.21398279E+00 -2.40458897E+00  7.18943288E+00
  15   15   15     O    8   --   8.50248276E+01  9.13879796E+00  8.77364006E-01  7.19332481E+00
  16   16   16     O    8   --   8.74922894E+01  9.20322146E+00  1.42647853E-01  7.21752188E+00
  17   17   17     O    8   --   8.70741205E+01  9.20524955E+00 -1.53515225E-01  7.24796898E+00
  18   18   18     O    8   --   9.37848615E+01  9.34863226E+00  4.65269949E-01  7.21302077E+00
  19   19   19     O    8   --   9.85946501E+01  9.17968408E+00 -5.84885649E-01  7.22781894E+00
  20   20   20     O    8   --   8.98966489E+01  9.54625678E+00 -5.57834052E-01  7.25648928E+00
  21   21   21     O    8   --   9.73691145E+01  9.20081291E+00 -6.61217020E-01  7.21978133E+00
  22   22   22     O    8   --   8.44839923E+01  9.19407135E+00 -6.69977091E-02  7.19302311E+00
  23   23   23     O    8   --   9.92188116E+01  9.17023735E+00  9.14420321E-03  7.22529011E+00
  24   24   24     O    8   --   8.59967875E+01  9.15469122E+00 -9.09100572E-01  7.19987932E+00
  25   25   25     O    8   --   1.09858086E+02  9.22025059E+00 -1.58986178E-02  7.19181835E+00
  26   26   26     O    8   --   9.70382016E+01  9.20153603E+00 -3.30511817E-01  7.25073573E+00
  27   27   27     O    8   --   8.41995060E+01  9.18782415E+00 -7.35436450E-01  7.21157014E+00
  28   28   28     O    8   --   8.44160997E+01  9.20359253E+00  5.58687424E-02  7.18682501E+00
  29   29   29     O    8   --   8.53298584E+01  9.19091643E+00  3.77524521E-02  7.19323399E+00
  30   30   30     O    8   --   8.55448372E+01  9.13608808E+00  1.03824949E+00  7.19666803E+00
  31   31   31     O    8   --   9.11722415E+01  9.21547018E+00  6.10652087E-03  7.22564914E+00
  32   32   32     O    8   --   8.49057842E+01  9.16813158E+00  2.01247256E-02  7.21084307E+00
  33   33   33     O    8   --   8.37919474E+01  9.15417779E+00 -7.20338621E-01  7.20091498E+00
  34   34   34     O    8   --   8.56747435E+01  9.18316891E+00  4.71842693E-02  7.19655042E+00
  35   35   35     O    8   --   8.42648272E+01  9.26118097E+00  6.27971119E-01  7.19837675E+00
  36   36   36     O    8   --   9.81788632E+01  9.19017588E+00 -6.56238220E-01  7.21372734E+00
  37   37   37     Zn   30  --   7.09017373E+01  2.74880237E+01 -6.27535805E-01  1.07672917E+01
  38   38   38     Zn   30  --   7.34000196E+01  2.80151883E+01  4.56832994E-01  1.07185223E+01
  39   39   39     Zn   30  --   7.42541167E+01  2.86592900E+01 -1.08925387E+00  1.07402963E+01
  40   40   40     Zn   30  --   6.86693158E+01  2.75599020E+01 -1.98596761E-01  1.07580443E+01
  41   41   41     Zn   30  --   7.77867885E+01  3.00972327E+01  1.71185228E+00  1.07698909E+01
  42   42   42     Zn   30  --   7.67558601E+01  3.07462656E+01 -4.34955521E-01  1.07541453E+01
  43   43   43     Zn   30  --   7.62350291E+01  2.82224367E+01  1.26806867E+00  1.07450913E+01
  44   44   44     Zn   30  --   7.71525419E+01  2.75784042E+01  2.50743809E-01  1.07816461E+01
  45   45   45     Ce   58  --   1.02383945E+02  5.37112960E+01 -1.96915328E-01  9.61367903E+00
  46   46   46     Ce   58  --   1.02102533E+02  5.47571900E+01 -1.11269481E-01  9.61525137E+00
  47   47   47     Ce   58  --   1.06511558E+02  5.26384365E+01 -4.66994332E-01  9.63728277E+00
  48   48   48     Ce   58  --   1.06336530E+02  5.46410065E+01  6.57764063E-01  9.60733548E+00
  49   49   49     Ce   58  --   1.06374589E+02  5.34982447E+01 -3.69376768E-01  9.62492659E+00
  50   50   50     Ce   58  --   1.05411360E+02  5.28976299E+01  1.82060699E-01  9.60855831E+00
  51   51   51     Ce   58  --   1.02083685E+02  6.36903251E+01  1.16882474E+00  9.61345707E+00
  52   52   52     Ce   58  --   1.02093642E+02  5.31588120E+01 -5.19487764E-01  9.61460281E+00
  53   53   53     Ce   58  --   1.05907789E+02  5.55236305E+01  1.22586433E+00  9.62147864E+00
  54   54   54     Ce   58  --   1.02583550E+02  5.20679100E+01 -3.42930291E-01  9.64001237E+00
  55   55   55     Ce   58  --   1.06439854E+02  5.36357576E+01  1.00268479E+00  9.63442606E+00
  56   56   56     Ce   58  --   1.02897966E+02  5.42820928E+01 -4.10325704E-02  9.64204357E+00
  57   57   57     Tl   81  --   1.80467298E+02  7.69405696E+01 -9.77498797E-01  1.43153906E+01
  58   58   58     Tl   81  --   1.84189222E+02  7.31567730E+01  2.31182930E-01  1.43460638E+01
  59   59   59     Tl   81  --   2.02391047E+02  7.89180588E+01 -3.34579316E-01  1.43857508E+01
  60   60   60     Tl   81  --   1.83109661E+02  7.69952618E+01  4.55689534E-01  1.43576563E+01
  61   61   61     Tl   81  --   1.71523331E+02  7.81810498E+01  3.49691365E-01  1.43346501E+01
  62   62   62     Tl   81  --   1.79029869E+02  8.17660575E+01 -3.68968421E-01  1.43088078E+01
  63   63   63     Tl   81  --   1.88344843E+02  7.47231652E+01  3.92888076E-01  1.43247502E+01
  64   64   64     Tl   81  --   1.85199843E+02  7.71080068E+01  9.86514483E-01  1.43612053E+01
------------------------------------------------------------------------------------------------
  Sum                            6.54565767E+03  1.83254817E+03 -1.48311363E-11  5.75999997E+02
```

critic2 took 5.5 s, reading the grids included, with 16 threads (AMD EPYC).

Then they were found with those settings in the hybrid HSE06.

```
       N       E                     dE             d eps       ncg     rms          rms(c)
DAV:   1    -0.526704479159E+03   -0.52670E+03   -0.10246E+01  5460   0.394E+01    0.315E+01
DAV:   2    -0.525342163642E+03    0.13623E+01   -0.49131E+00  4800   0.878E+00    0.379E+01
DAV:   3    -0.525323156871E+03    0.19007E-01   -0.15343E+00  5100   0.538E+00    0.463E+01
DAV:   4    -0.525351973107E+03   -0.28816E-01   -0.39487E-01  5550   0.232E+00    0.493E+01
DAV:   5    -0.525304254165E+03    0.47719E-01   -0.20600E-01  5160   0.158E+00    0.373E+01
DAV:   6    -0.525318684640E+03   -0.14430E-01   -0.99495E-02  5415   0.786E-01    0.257E+01
DAV:   7    -0.525315756706E+03    0.29279E-02   -0.78230E-03  2955   0.453E-01    0.193E+01
DAV:   8    -0.525315959703E+03   -0.20300E-03   -0.24406E-03  2580   0.235E-01    0.147E+01
DAV:   9    -0.525316157258E+03   -0.19756E-03   -0.29179E-03  2160   0.189E-01    0.115E+01
DAV:  10    -0.525316078446E+03    0.78812E-04   -0.76430E-04  1740   0.147E-01    0.876E+00
DAV:  11    -0.525316092468E+03   -0.14021E-04   -0.53275E-04  1740   0.125E-01    0.666E+00
DAV:  12    -0.525316105562E+03   -0.13094E-04   -0.40985E-04  1740   0.115E-01    0.507E+00
DAV:  13    -0.525316123036E+03   -0.17475E-04   -0.34257E-04  1740   0.106E-01    0.385E+00
DAV:  14    -0.525316140541E+03   -0.17504E-04   -0.27397E-04  1740   0.103E-01
   1 F= -.52531614E+03 E0= -.52531614E+03  d E =-.786503E-34
```

```
* Integrated atomic properties
# Integrable properties 1 to 4
# Id   cp   ncp   Name  Z   mult     Volume            Pop             Lap          electrons
  1    1    1      O    8   --   8.72426715E+01  9.26124411E+00  1.10648721E-02  7.26722741E+00
  2    2    2      O    8   --   8.64577169E+01  9.24550711E+00  2.98197148E-01  7.24406364E+00
  3    3    3      O    8   --   8.71556599E+01  9.29888047E+00  9.95358358E-01  7.26443943E+00
  4    4    4      O    8   --   8.68856936E+01  9.25594993E+00  7.50872921E-01  7.28522622E+00
  5    5    5      O    8   --   9.50016423E+01  9.28950255E+00 -1.53535367E+00  7.28261540E+00
  6    6    6      O    8   --   9.23632755E+01  9.29933381E+00  1.32508443E-01  7.28699633E+00
  7    7    7      O    8   --   1.00870790E+02  9.29221373E+00 -1.03896712E+00  7.25359202E+00
  8    8    8      O    8   --   9.82752040E+01  9.32957225E+00 -1.84257560E-02  7.26790927E+00
  9    9    9      O    8   --   8.46646137E+01  9.24460248E+00  9.20103918E-02  7.24455599E+00
  10   10   10     O    8   --   9.30502578E+01  9.31723072E+00  1.96543343E-01  7.28366062E+00
  11   11   11     O    8   --   8.41559645E+01  9.24815132E+00 -2.86186623E-01  7.25578420E+00
  12   12   12     O    8   --   8.90108821E+01  9.30391220E+00  3.47205487E-01  7.27318356E+00
  13   13   13     O    8   --   8.50672623E+01  9.19039668E+00  3.46245118E-01  7.24343918E+00
  14   14   14     O    8   --   8.44976006E+01  9.26883626E+00 -2.17691825E+00  7.24400426E+00
  15   15   15     O    8   --   8.57976285E+01  9.19547756E+00  1.05516386E+00  7.24939903E+00
  16   16   16     O    8   --   8.83104716E+01  9.25861640E+00  1.46091206E-01  7.27196414E+00
  17   17   17     O    8   --   8.79065384E+01  9.24214679E+00 -1.99053099E-01  7.28375120E+00
  18   18   18     O    8   --   9.49264026E+01  9.37397181E+00  4.31855327E-01  7.24094350E+00
  19   19   19     O    8   --   9.96685434E+01  9.22230615E+00 -5.19574639E-01  7.26985968E+00
  20   20   20     O    8   --   9.08065001E+01  9.58238631E+00 -3.86722797E-01  7.29193543E+00
  21   21   21     O    8   --   9.83509948E+01  9.24322312E+00 -6.57991144E-01  7.26205740E+00
  22   22   22     O    8   --   8.52939146E+01  9.23599724E+00 -1.71855672E-01  7.23473586E+00
  23   23   23     O    8   --   1.00315773E+02  9.21318017E+00  1.34824608E-02  7.26818004E+00
  24   24   24     O    8   --   8.68411416E+01  9.19631027E+00 -8.64703190E-01  7.24117606E+00
  25   25   25     O    8   --   1.11213179E+02  9.24645566E+00  3.16558767E-02  7.22172854E+00
  26   26   26     O    8   --   9.80197090E+01  9.23491910E+00 -2.12198294E-01  7.28199322E+00
  27   27   27     O    8   --   8.49118637E+01  9.24137107E+00 -5.76412838E-01  7.26432188E+00
  28   28   28     O    8   --   8.51765617E+01  9.26127963E+00  9.97228934E-02  7.24379767E+00
  29   29   29     O    8   --   8.60769319E+01  9.24613253E+00  1.80757508E-01  7.24840766E+00
  30   30   30     O    8   --   8.63054475E+01  9.19231846E+00  5.37929315E-01  7.25293725E+00
  31   31   31     O    8   --   9.20658282E+01  9.27162577E+00  7.73699609E-03  7.28012403E+00
  32   32   32     O    8   --   8.56324311E+01  9.22275004E+00 -4.87519233E-02  7.26386823E+00
  33   33   33     O    8   --   8.45113568E+01  9.20983034E+00 -6.28780516E-01  7.25537690E+00
  34   34   34     O    8   --   8.64575614E+01  9.24059957E+00 -3.07142670E-02  7.25316091E+00
  35   35   35     O    8   --   8.50741331E+01  9.30402185E+00  6.74674324E-01  7.23958273E+00
  36   36   36     O    8   --   9.93410350E+01  9.21554715E+00 -5.75926912E-01  7.24184170E+00
  37   37   37     Zn   30  --   6.98763316E+01  2.74846504E+01 -6.42771932E-01  1.07645972E+01
  38   38   38     Zn   30  --   7.21195313E+01  2.80029306E+01  4.01903693E-01  1.07073238E+01
  39   39   39     Zn   30  --   7.29588710E+01  2.86481671E+01 -1.11293480E+00  1.07290366E+01
  40   40   40     Zn   30  --   6.77652536E+01  2.75574420E+01 -1.78521043E-01  1.07554184E+01
  41   41   41     Zn   30  --   7.64638265E+01  3.00826494E+01  1.57478690E+00  1.07577137E+01
  42   42   42     Zn   30  --   7.53535394E+01  3.07353340E+01 -4.52924603E-01  1.07444882E+01
  43   43   43     Zn   30  --   7.47998449E+01  2.82114611E+01  1.15213186E-02  1.07339787E+01
  44   44   44     Zn   30  --   7.59118453E+01  2.75642474E+01  1.61944961E-01  1.07685947E+01
  45   45   45     Ce   58  --   1.00781336E+02  5.35976252E+01 -1.50705537E-01  9.49740541E+00
  46   46   46     Ce   58  --   1.00488045E+02  5.46435538E+01 -6.53946305E-02  9.49878166E+00
  47   47   47     Ce   58  --   1.04864891E+02  5.25275359E+01 -4.15022399E-01  9.52490675E+00
  48   48   48     Ce   58  --   1.04697717E+02  5.45371549E+01  8.21095720E-01  9.49052562E+00
  49   49   49     Ce   58  --   1.04707387E+02  5.33835829E+01 -3.92884181E-01  9.50904300E+00
  50   50   50     Ce   58  --   1.03764867E+02  5.27809527E+01  1.66004420E-01  9.48976348E+00
  51   51   51     Ce   58  --   1.00483631E+02  6.35771346E+01  8.41250823E-01  9.49719917E+00
  52   52   52     Ce   58  --   1.00482692E+02  5.30449066E+01 -5.87888878E-01  9.49835687E+00
  53   53   53     Ce   58  --   1.04257026E+02  5.54098565E+01  1.22223410E+00  9.50586672E+00
  54   54   54     Ce   58  --   1.01060193E+02  5.19607409E+01 -3.55824922E-01  9.53104585E+00
  55   55   55     Ce   58  --   1.04798928E+02  5.35237248E+01  9.25691473E-01  9.52114411E+00
  56   56   56     Ce   58  --   1.01368772E+02  5.41749952E+01  6.20371647E-02  9.53298559E+00
  57   57   57     Tl   81  --   1.80043145E+02  7.69229258E+01 -9.79367183E-01  1.42983473E+01
  58   58   58     Tl   81  --   1.83782456E+02  7.31281794E+01  3.03625218E-01  1.43223198E+01
  59   59   59     Tl   81  --   2.02160074E+02  7.88926271E+01  1.97334958E-01  1.43664924E+01
  60   60   60     Tl   81  --   1.82718552E+02  7.69737504E+01  3.69905168E-01  1.43411287E+01
  61   61   61     Tl   81  --   1.71231703E+02  7.81585169E+01  4.82938632E-01  1.43154012E+01
  62   62   62     Tl   81  --   1.78537506E+02  8.17470658E+01 -1.40395785E-01  1.42931331E+01
  63   63   63     Tl   81  --   1.87802948E+02  7.46976240E+01  3.98332476E-01  1.43051016E+01
  64   64   64     Tl   81  --   1.84673577E+02  7.70852188E+01  1.11348973E+00  1.43420571E+01
------------------------------------------------------------------------------------------------
  Sum                            6.54565767E+03  1.83255035E+03 -2.32511788E-11  5.75999997E+02
```

The error bar is the root of the sum of the squares of the two changes in each element's mean. It covers the settings and the choice between these two functionals, and not the choice of how to divide space.

| Element | First run (e) | Lighter settings (e) | HSE06 (e) | ± |
| --- | --- | --- | --- | --- |
| Ce | +2.375 | +2.377 | +2.492 | 0.115 |
| Tl | +0.653 | +0.658 | +0.677 | 0.020 |
| Zn | +1.244 | +1.246 | +1.255 | 0.009 |
| O | -1.213 | -1.215 | -1.260 | 0.045 |

Hirshfeld's rule divides space otherwise. It shares the density at each point among the atoms in proportion to their free, neutral densities, and usually gives smaller charges. Here it was applied to the smooth valence density of the first run.

```
* Integrated atomic properties
# Integrable properties 1 to 4
# Id   cp   ncp   Name  Z   mult     Volume            Pop             Lap          electrons
  1    1    1      O    8   --   5.60012532E+01  8.40803765E+00 -2.09993306E+00  6.39733221E+00
  2    2    2      O    8   --   5.26204758E+01  8.34756881E+00 -2.42365501E+00  6.34940561E+00
  3    3    3      O    8   --   5.57590279E+01  8.37859722E+00 -2.10535776E+00  6.39330183E+00
  4    4    4      O    8   --   5.23574340E+01  8.35694764E+00 -2.37751501E+00  6.34384824E+00
  5    5    5      O    8   --   5.45160119E+01  8.34994917E+00 -2.33007385E+00  6.34412128E+00
  6    6    6      O    8   --   5.40272083E+01  8.42430899E+00 -2.36249033E+00  6.34591827E+00
  7    7    7      O    8   --   6.06951812E+01  8.50449245E+00 -1.98982825E+00  6.38780670E+00
  8    8    8      O    8   --   5.72523312E+01  8.39549035E+00 -2.39183405E+00  6.36266107E+00
  9    9    9      O    8   --   5.10523521E+01  8.30648807E+00 -2.69724922E+00  6.32016160E+00
  10   10   10     O    8   --   5.34150697E+01  8.34713680E+00 -2.71264303E+00  6.33318958E+00
  11   11   11     O    8   --   5.04892427E+01  8.35859180E+00 -2.72279199E+00  6.32316380E+00
  12   12   12     O    8   --   5.21357677E+01  8.30332700E+00 -2.72439070E+00  6.32861708E+00
  13   13   13     O    8   --   5.12637465E+01  8.34250451E+00 -2.68457060E+00  6.31986228E+00
  14   14   14     O    8   --   5.09541780E+01  8.33094179E+00 -2.69977516E+00  6.31995799E+00
  15   15   15     O    8   --   5.15232298E+01  8.32033761E+00 -2.69036635E+00  6.32217907E+00
  16   16   16     O    8   --   5.19156260E+01  8.31943840E+00 -2.72496277E+00  6.32831295E+00
  17   17   17     O    8   --   5.23622581E+01  8.36141390E+00 -2.36588921E+00  6.34034792E+00
  18   18   18     O    8   --   5.89928760E+01  8.37833410E+00 -1.98814313E+00  6.37784110E+00
  19   19   19     O    8   --   5.77587332E+01  8.35385768E+00 -2.37400916E+00  6.36635203E+00
  20   20   20     O    8   --   5.35517983E+01  8.33374580E+00 -2.34893728E+00  6.34476968E+00
  21   21   21     O    8   --   5.73852567E+01  8.34976983E+00 -2.38321954E+00  6.36086266E+00
  22   22   22     O    8   --   5.22002219E+01  8.34969362E+00 -2.41311110E+00  6.34822812E+00
  23   23   23     O    8   --   5.78058280E+01  8.35074982E+00 -2.37169006E+00  6.36547383E+00
  24   24   24     O    8   --   5.27796580E+01  8.34971050E+00 -2.41792855E+00  6.34928480E+00
  25   25   25     O    8   --   6.53312355E+01  8.39051899E+00 -1.88507019E+00  6.38234471E+00
  26   26   26     O    8   --   5.55375037E+01  8.44335563E+00 -2.31448704E+00  6.34901198E+00
  27   27   27     O    8   --   5.05439783E+01  8.32673163E+00 -2.73630138E+00  6.32500865E+00
  28   28   28     O    8   --   5.12833791E+01  8.30223097E+00 -2.68370015E+00  6.31969619E+00
  29   29   29     O    8   --   5.16281825E+01  8.30651509E+00 -2.68965392E+00  6.32193072E+00
  30   30   30     O    8   --   5.15850156E+01  8.31759871E+00 -2.69338682E+00  6.32274776E+00
  31   31   31     O    8   --   5.31021279E+01  8.31603434E+00 -2.71660101E+00  6.33157745E+00
  32   32   32     O    8   --   5.08352584E+01  8.30897831E+00 -2.73155632E+00  6.32457538E+00
  33   33   33     O    8   --   5.06682986E+01  8.30594929E+00 -2.71657953E+00  6.32281946E+00
  34   34   34     O    8   --   5.16060141E+01  8.34686457E+00 -2.69524507E+00  6.32250904E+00
  35   35   35     O    8   --   5.20850626E+01  8.33688359E+00 -2.42343411E+00  6.34935990E+00
  36   36   36     O    8   --   6.04190193E+01  8.37986594E+00 -1.95439183E+00  6.38262741E+00
  37   37   37     Zn   30  --   1.00812624E+02  2.85020224E+01  1.46089618E+00  1.16349476E+01
  38   38   38     Zn   30  --   1.08271434E+02  2.91195477E+01  1.56518751E+00  1.15721677E+01
  39   39   39     Zn   30  --   1.06534198E+02  2.94621633E+01  1.48731546E+00  1.15847711E+01
  40   40   40     Zn   30  --   1.00669124E+02  3.15111343E+01  1.48646089E+00  1.16443888E+01
  41   41   41     Zn   30  --   1.12921391E+02  3.20052722E+01  1.70091546E+00  1.16297305E+01
  42   42   42     Zn   30  --   1.08781424E+02  2.86034961E+01  1.44060979E+00  1.15911580E+01
  43   43   43     Zn   30  --   1.08828369E+02  2.84430538E+01  1.46344730E+00  1.15865873E+01
  44   44   44     Zn   30  --   1.09744439E+02  3.08150071E+01  1.65451706E+00  1.16301284E+01
  45   45   45     Ce   58  --   1.71019456E+02  5.53219941E+01  5.42659912E+00  1.13700781E+01
  46   46   46     Ce   58  --   1.71055231E+02  5.57727905E+01  5.43201916E+00  1.13726110E+01
  47   47   47     Ce   58  --   1.86509512E+02  5.56204803E+01  5.65530011E+00  1.14402633E+01
  48   48   48     Ce   58  --   1.83229831E+02  5.56923958E+01  5.74482045E+00  1.14151511E+01
  49   49   49     Ce   58  --   1.82651772E+02  6.39940380E+01  5.69022097E+00  1.14266790E+01
  50   50   50     Ce   58  --   1.80498430E+02  5.56978347E+01  5.77447416E+00  1.14242417E+01
  51   51   51     Ce   58  --   1.70461127E+02  5.60705921E+01  5.43442017E+00  1.13702421E+01
  52   52   52     Ce   58  --   1.71081317E+02  5.55887301E+01  5.42954453E+00  1.13710997E+01
  53   53   53     Ce   58  --   1.82593182E+02  5.55250407E+01  5.71879648E+00  1.14270021E+01
  54   54   54     Ce   58  --   1.78715762E+02  5.59709149E+01  5.76367049E+00  1.14655713E+01
  55   55   55     Ce   58  --   1.83999272E+02  5.65340906E+01  5.68037935E+00  1.14406286E+01
  56   56   56     Ce   58  --   1.78372348E+02  5.80882095E+01  5.76222224E+00  1.14660108E+01
  57   57   57     Tl   81  --   1.96350248E+02  8.12267695E+01  1.04277921E+00  1.46839811E+01
  58   58   58     Tl   81  --   1.96250167E+02  7.62754569E+01  1.06571884E+00  1.46877226E+01
  59   59   59     Tl   81  --   2.16115954E+02  7.68597184E+01  9.53509992E-01  1.47165248E+01
  60   60   60     Tl   81  --   2.04465253E+02  8.02796679E+01  1.17258074E+00  1.47483296E+01
  61   61   61     Tl   81  --   1.86361612E+02  7.83822917E+01  1.29722236E+00  1.47433113E+01
  62   62   62     Tl   81  --   1.95829961E+02  7.74519661E+01  1.05896692E+00  1.46813038E+01
  63   63   63     Tl   81  --   2.08329113E+02  7.92502291E+01  1.23264054E+00  1.47266344E+01
  64   64   64     Tl   81  --   2.01765276E+02  7.86315882E+01  1.04553709E+00  1.47215265E+01
------------------------------------------------------------------------------------------------
  Sum                            6.54565767E+03  1.84739946E+03  1.37527500E-09  5.76000001E+02
```

critic2 took 40.9 s, reading the grids included, with 16 threads (AMD EPYC).

| Element | Valence | Mean N | Hirshfeld charge (e) | Bader charge (e) |
| --- | --- | --- | --- | --- |
| Ce | 12 | 11.416 | +0.584 | +2.375 |
| Tl | 15 | 14.714 | +0.286 | +0.653 |
| Zn | 12 | 11.609 | +0.391 | +1.244 |
| O | 6 | 6.345 | -0.345 | -1.213 |

The nominal charges are oxidation states that were assumed with the composition, and not calculated, so they need not be this structure's. Against them the mean Bader charges are Ce +2.37 for +4 (59%), Tl +0.65 for +1 (65%), Zn +1.24 for +2 (62%) and O -1.21 for -2 (61%).

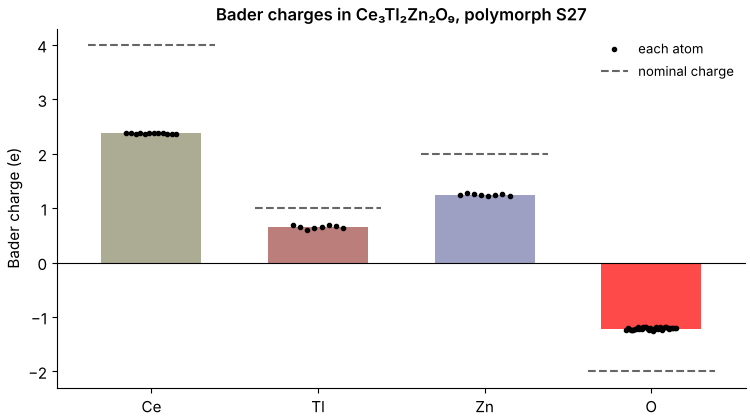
The Bader charge of each atom (dots) and each element's mean (bars), with the assumed nominal charges (dashed).

Neighbours are pairs with no third atom in the sphere that they span, and within 1.2 times either atom's nearest distance, with each distance scaled by the two covalent radii. A contact with under a fifth of the density of the densest one between the same elements is left out, as is one whose line dips twice. Along each pair's straight line the density of all electrons was interpolated, and its least value found. That lies close to the bond critical point of an unbent bond. It is low where closed shells touch, and higher where electrons are shared. Its place divides the distance into two radii.

| Pair | Distance (Å) | In the cell | Least density (e/Å³) | First radius (Å) | Second radius (Å) |
| --- | --- | --- | --- | --- | --- |
| Zn1–O6 | 1.899 | 1 | 0.706 | 0.93 | 0.97 |
| Zn8–O36 | 1.903 | 1 | 0.713 | 0.93 | 0.97 |
| Zn4–O20 | 1.904 | 1 | 0.693 | 0.93 | 0.97 |
| Zn1–O5 | 1.907 | 1 | 0.693 | 0.93 | 0.97 |
| Zn4–O17 | 1.912 | 1 | 0.681 | 0.94 | 0.98 |
| Zn6–O25 | 1.916 | 1 | 0.690 | 0.94 | 0.98 |
| Zn5–O25 | 1.922 | 1 | 0.679 | 0.94 | 0.98 |
| Zn8–O18 | 1.925 | 1 | 0.679 | 0.94 | 0.98 |
| Zn7–O36 | 1.926 | 1 | 0.675 | 0.94 | 0.98 |
| Zn1–O4 | 1.934 | 1 | 0.645 | 0.95 | 0.99 |
| Zn4–O26 | 1.934 | 1 | 0.647 | 0.95 | 0.99 |
| Zn3–O18 | 1.935 | 1 | 0.660 | 0.95 | 0.99 |
| Zn2–O7 | 1.945 | 1 | 0.641 | 0.95 | 0.99 |
| Zn4–O1 | 1.948 | 1 | 0.635 | 0.95 | 0.99 |
| Zn5–O7 | 1.948 | 1 | 0.642 | 0.95 | 0.99 |
| Zn1–O3 | 1.970 | 1 | 0.609 | 0.97 | 1.00 |
| Zn7–O17 | 1.971 | 1 | 0.594 | 0.97 | 1.01 |
| Zn6–O4 | 1.976 | 1 | 0.586 | 0.97 | 1.01 |
| Zn6–O23 | 1.982 | 1 | 0.580 | 0.97 | 1.01 |
| Zn3–O20 | 1.984 | 1 | 0.575 | 0.97 | 1.01 |
| Zn6–O24 | 1.988 | 1 | 0.566 | 0.97 | 1.01 |
| Zn2–O21 | 1.989 | 1 | 0.571 | 0.97 | 1.01 |
| Zn3–O8 | 1.990 | 1 | 0.569 | 0.98 | 1.01 |
| Zn7–O19 | 1.992 | 1 | 0.567 | 0.98 | 1.02 |
| Zn7–O2 | 1.994 | 1 | 0.559 | 0.98 | 1.02 |
| Zn3–O35 | 1.996 | 1 | 0.555 | 0.98 | 1.02 |
| Zn2–O22 | 2.002 | 1 | 0.549 | 0.98 | 1.02 |
| Zn8–O26 | 2.003 | 1 | 0.556 | 0.98 | 1.02 |
| Zn5–O5 | 2.046 | 1 | 0.504 | 1.00 | 1.04 |
| Zn2–O6 | 2.048 | 1 | 0.493 | 1.00 | 1.04 |
| Zn5–O3 | 2.137 | 1 | 0.412 | 1.05 | 1.09 |
| Zn8–O1 | 2.292 | 1 | 0.297 | 1.10 | 1.19 |
| Ce10–O26 | 2.162 | 1 | 0.726 | 1.19 | 0.97 |
| Ce12–O5 | 2.179 | 1 | 0.707 | 1.20 | 0.98 |
| Ce3–O22 | 2.222 | 1 | 0.655 | 1.22 | 1.00 |
| Ce10–O35 | 2.231 | 1 | 0.631 | 1.23 | 1.00 |
| Ce12–O24 | 2.232 | 1 | 0.628 | 1.23 | 1.00 |
| Ce11–O35 | 2.234 | 1 | 0.635 | 1.23 | 1.01 |
| Ce11–O19 | 2.248 | 1 | 0.612 | 1.21 | 1.03 |
| Ce5–O2 | 2.249 | 1 | 0.616 | 1.24 | 1.01 |
| Ce3–O23 | 2.251 | 1 | 0.608 | 1.22 | 1.04 |
| Ce10–O2 | 2.251 | 1 | 0.600 | 1.24 | 1.01 |
| Ce12–O22 | 2.255 | 1 | 0.600 | 1.24 | 1.01 |
| Ce9–O24 | 2.256 | 1 | 0.606 | 1.24 | 1.02 |
| Ce9–O21 | 2.259 | 1 | 0.598 | 1.22 | 1.04 |
| Ce5–O8 | 2.272 | 1 | 0.579 | 1.23 | 1.05 |
| Ce3–O10 | 2.298 | 1 | 0.536 | 1.26 | 1.03 |
| Ce4–O29 | 2.300 | 1 | 0.540 | 1.24 | 1.06 |
| Ce11–O31 | 2.301 | 1 | 0.532 | 1.27 | 1.04 |
| Ce1–O32 | 2.307 | 1 | 0.527 | 1.27 | 1.04 |
| Ce12–O10 | 2.309 | 1 | 0.518 | 1.27 | 1.04 |
| Ce5–O12 | 2.310 | 1 | 0.522 | 1.25 | 1.06 |
| Ce1–O33 | 2.314 | 1 | 0.518 | 1.25 | 1.06 |
| Ce2–O32 | 2.315 | 1 | 0.519 | 1.27 | 1.04 |
| Ce10–O31 | 2.320 | 1 | 0.505 | 1.28 | 1.04 |
| Ce6–O15 | 2.321 | 1 | 0.515 | 1.25 | 1.07 |
| Ce7–O27 | 2.322 | 1 | 0.508 | 1.28 | 1.04 |
| Ce2–O9 | 2.323 | 1 | 0.509 | 1.28 | 1.05 |
| Ce7–O11 | 2.323 | 1 | 0.507 | 1.25 | 1.07 |
| Ce8–O14 | 2.324 | 1 | 0.508 | 1.28 | 1.05 |
| Ce8–O27 | 2.327 | 1 | 0.503 | 1.28 | 1.05 |
| Ce9–O16 | 2.327 | 1 | 0.502 | 1.26 | 1.07 |
| Ce8–O33 | 2.329 | 1 | 0.502 | 1.26 | 1.07 |
| Ce1–O13 | 2.330 | 1 | 0.502 | 1.26 | 1.07 |
| Ce7–O14 | 2.330 | 1 | 0.502 | 1.28 | 1.05 |
| Ce2–O13 | 2.331 | 1 | 0.504 | 1.26 | 1.07 |
| Ce5–O11 | 2.331 | 1 | 0.497 | 1.26 | 1.07 |
| Ce7–O28 | 2.331 | 1 | 0.501 | 1.26 | 1.07 |
| Ce8–O28 | 2.333 | 1 | 0.502 | 1.26 | 1.07 |
| Ce1–O9 | 2.335 | 1 | 0.496 | 1.28 | 1.05 |
| Ce10–O12 | 2.337 | 1 | 0.485 | 1.29 | 1.05 |
| Ce11–O29 | 2.337 | 1 | 0.492 | 1.29 | 1.05 |
| Ce2–O11 | 2.338 | 1 | 0.491 | 1.26 | 1.08 |
| Ce3–O15 | 2.340 | 1 | 0.489 | 1.29 | 1.05 |
| Ce12–O27 | 2.342 | 1 | 0.481 | 1.29 | 1.05 |
| Ce12–O16 | 2.342 | 1 | 0.480 | 1.29 | 1.05 |
| Ce11–O20 | 2.343 | 1 | 0.492 | 1.27 | 1.08 |
| Ce1–O34 | 2.345 | 1 | 0.484 | 1.27 | 1.08 |
| Ce3–O27 | 2.345 | 1 | 0.477 | 1.27 | 1.08 |
| Ce3–O6 | 2.350 | 1 | 0.485 | 1.27 | 1.08 |
| Ce8–O34 | 2.351 | 1 | 0.481 | 1.27 | 1.08 |
| Ce9–O4 | 2.351 | 1 | 0.487 | 1.27 | 1.08 |
| Ce10–O11 | 2.355 | 1 | 0.469 | 1.30 | 1.06 |
| Ce9–O33 | 2.360 | 1 | 0.464 | 1.27 | 1.09 |
| Ce4–O14 | 2.362 | 1 | 0.466 | 1.28 | 1.09 |
| Ce4–O30 | 2.364 | 1 | 0.466 | 1.28 | 1.09 |
| Ce5–O17 | 2.364 | 1 | 0.470 | 1.28 | 1.09 |
| Ce7–O30 | 2.364 | 1 | 0.464 | 1.28 | 1.09 |
| Ce12–O33 | 2.364 | 1 | 0.461 | 1.30 | 1.06 |
| Ce6–O9 | 2.365 | 1 | 0.462 | 1.28 | 1.09 |
| Ce11–O32 | 2.366 | 1 | 0.455 | 1.28 | 1.09 |
| Ce11–O30 | 2.366 | 1 | 0.461 | 1.28 | 1.09 |
| Ce2–O30 | 2.369 | 1 | 0.461 | 1.28 | 1.09 |
| Ce5–O14 | 2.369 | 1 | 0.457 | 1.28 | 1.09 |
| Ce9–O9 | 2.372 | 1 | 0.455 | 1.28 | 1.09 |
| Ce2–O16 | 2.377 | 1 | 0.448 | 1.28 | 1.09 |
| Ce7–O16 | 2.377 | 1 | 0.450 | 1.28 | 1.09 |
| Ce5–O13 | 2.378 | 1 | 0.450 | 1.28 | 1.09 |
| Ce10–O32 | 2.378 | 1 | 0.444 | 1.28 | 1.09 |
| Ce3–O34 | 2.382 | 1 | 0.444 | 1.29 | 1.10 |
| Ce4–O8 | 2.385 | 1 | 0.450 | 1.29 | 1.10 |
| Ce6–O21 | 2.386 | 1 | 0.450 | 1.29 | 1.10 |
| Ce6–O34 | 2.386 | 1 | 0.442 | 1.29 | 1.10 |
| Ce2–O15 | 2.387 | 1 | 0.439 | 1.29 | 1.10 |
| Ce9–O28 | 2.388 | 1 | 0.440 | 1.29 | 1.10 |
| Ce8–O12 | 2.392 | 1 | 0.433 | 1.29 | 1.10 |
| Ce8–O29 | 2.396 | 1 | 0.430 | 1.29 | 1.10 |
| Ce1–O12 | 2.397 | 1 | 0.430 | 1.29 | 1.10 |
| Ce6–O28 | 2.399 | 1 | 0.429 | 1.30 | 1.10 |
| Ce7–O15 | 2.405 | 1 | 0.423 | 1.30 | 1.11 |
| Ce6–O23 | 2.407 | 1 | 0.430 | 1.30 | 1.11 |
| Ce4–O13 | 2.411 | 1 | 0.418 | 1.30 | 1.11 |
| Ce4–O17 | 2.419 | 1 | 0.419 | 1.31 | 1.11 |
| Ce1–O29 | 2.425 | 1 | 0.403 | 1.31 | 1.12 |
| Ce6–O4 | 2.433 | 1 | 0.406 | 1.31 | 1.12 |
| Ce8–O31 | 2.441 | 1 | 0.388 | 1.32 | 1.12 |
| Ce4–O19 | 2.447 | 1 | 0.392 | 1.32 | 1.13 |
| Ce2–O10 | 2.457 | 1 | 0.374 | 1.33 | 1.13 |
| Ce7–O31 | 2.457 | 1 | 0.375 | 1.33 | 1.13 |
| Ce1–O10 | 2.488 | 1 | 0.349 | 1.34 | 1.14 |
| Ce6–O6 | 2.492 | 1 | 0.356 | 1.35 | 1.15 |
| Ce4–O20 | 2.551 | 1 | 0.310 | 1.38 | 1.17 |
| Tl4–O25 | 2.274 | 1 | 0.487 | 1.21 | 1.07 |
| Tl3–O7 | 2.360 | 1 | 0.395 | 1.25 | 1.11 |
| Tl5–O18 | 2.368 | 1 | 0.399 | 1.26 | 1.11 |
| Tl8–O36 | 2.382 | 1 | 0.387 | 1.26 | 1.12 |
| Tl2–O3 | 2.433 | 1 | 0.342 | 1.29 | 1.14 |
| Tl2–O1 | 2.435 | 1 | 0.329 | 1.29 | 1.14 |
| Tl6–O22 | 2.469 | 1 | 0.305 | 1.31 | 1.16 |
| Tl1–O2 | 2.501 | 1 | 0.286 | 1.33 | 1.18 |
| Tl1–O35 | 2.513 | 1 | 0.278 | 1.33 | 1.18 |
| Tl6–O24 | 2.514 | 1 | 0.277 | 1.33 | 1.18 |
| Tl5–O3 | 2.543 | 1 | 0.262 | 1.35 | 1.20 |
| Tl5–O1 | 2.544 | 1 | 0.272 | 1.35 | 1.20 |
| Tl7–O3 | 2.560 | 1 | 0.266 | 1.36 | 1.20 |
| Tl8–O1 | 2.567 | 1 | 0.262 | 1.36 | 1.21 |
| Tl7–O18 | 2.573 | 1 | 0.249 | 1.36 | 1.21 |
| Tl7–O7 | 2.664 | 1 | 0.215 | 1.41 | 1.25 |
| Tl3–O1 | 2.696 | 1 | 0.202 | 1.43 | 1.27 |
| Tl1–O8 | 2.708 | 1 | 0.190 | 1.44 | 1.27 |
| Tl6–O21 | 2.710 | 1 | 0.188 | 1.44 | 1.27 |
| Tl1–O19 | 2.736 | 1 | 0.180 | 1.45 | 1.29 |
| Tl6–O23 | 2.745 | 1 | 0.175 | 1.45 | 1.29 |
| Zn1–Zn5 | 2.684 | 1 | 0.190 | 1.37 | 1.32 |
| Zn4–Zn8 | 2.775 | 1 | 0.177 | 1.42 | 1.36 |
| Tl4–Tl5 | 3.090 | 1 | 0.180 | 1.51 | 1.58 |
| Tl3–Tl4 | 3.268 | 1 | 0.148 | 1.57 | 1.70 |
| Tl1–Tl8 | 3.300 | 1 | 0.132 | 1.65 | 1.65 |
| Tl1–Tl5 | 3.300 | 1 | 0.135 | 1.65 | 1.65 |
| Tl2–Tl8 | 3.318 | 1 | 0.113 | 1.66 | 1.66 |
| Tl6–Tl7 | 3.400 | 1 | 0.112 | 1.70 | 1.70 |
| Tl4–Tl6 | 3.410 | 1 | 0.113 | 1.71 | 1.71 |
| Tl7–Tl8 | 3.412 | 1 | 0.110 | 1.67 | 1.74 |
| Tl1–Tl3 | 3.566 | 1 | 0.088 | 1.78 | 1.78 |
| Tl2–Tl6 | 3.601 | 1 | 0.083 | 1.80 | 1.80 |
| Tl2–Tl4 | 3.768 | 1 | 0.056 | 1.92 | 1.85 |
| Tl3–Tl8 | 3.923 | 1 | 0.044 | 1.96 | 1.96 |
| Tl6–Tl8 | 4.011 | 1 | 0.045 | 2.05 | 1.97 |
| Tl2–Zn1 | 2.958 | 1 | 0.150 | 1.60 | 1.36 |
| Tl1–Zn8 | 3.187 | 1 | 0.094 | 1.72 | 1.47 |
| Tl3–Zn4 | 3.290 | 1 | 0.093 | 1.74 | 1.55 |
| Tl6–Zn5 | 3.292 | 1 | 0.078 | 1.78 | 1.51 |
| Tl2–Zn2 | 3.334 | 1 | 0.072 | 1.80 | 1.53 |
| Tl7–Zn6 | 3.484 | 1 | 0.061 | 1.88 | 1.60 |
| Tl8–Zn3 | 3.503 | 1 | 0.057 | 1.86 | 1.65 |

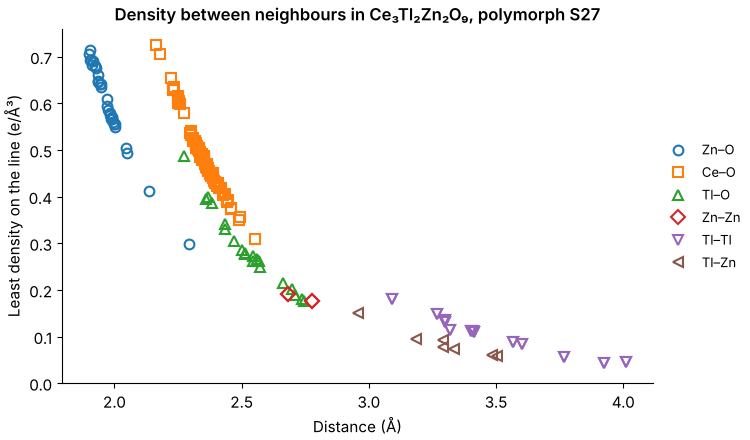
The least electron density on the straight line between each pair of neighbours, against their distance.

This is the density in e/Å³ along the densest contact of each pair of elements, against the share of the way from the first atom to the second.

| Share | Zn–O, 1.90 Å | Ce–O, 2.16 Å | Tl–O, 2.27 Å | Zn–Zn, 2.68 Å | Tl–Tl, 3.09 Å | Tl–Zn, 2.96 Å |
| --- | --- | --- | --- | --- | --- | --- |
| 0.15 | 45.9 | 52.2 | 44.2 | 18.5 | 16.8 | 18.9 |
| 0.20 | 22.5 | 19.2 | 17.9 | 5.63 | 6.62 | 7.81 |
| 0.25 | 9.65 | 6.72 | 9.06 | 1.87 | 2.55 | 3.11 |
| 0.30 | 4.14 | 3.38 | 4.4 | 0.761 | 1.07 | 1.32 |
| 0.35 | 1.93 | 2.2 | 2.16 | 0.4 | 0.516 | 0.627 |
| 0.40 | 1.07 | 1.5 | 1.14 | 0.264 | 0.29 | 0.339 |
| 0.45 | 0.767 | 1.04 | 0.689 | 0.208 | 0.199 | 0.211 |
| 0.50 | 0.718 | 0.795 | 0.513 | 0.191 | 0.181 | 0.16 |
| 0.55 | 0.826 | 0.726 | 0.495 | 0.2 | 0.216 | 0.151 |
| 0.60 | 1.09 | 0.824 | 0.602 | 0.251 | 0.322 | 0.18 |
| 0.65 | 1.54 | 1.12 | 0.865 | 0.387 | 0.56 | 0.272 |
| 0.70 | 2.26 | 1.7 | 1.37 | 0.755 | 1.11 | 0.501 |
| 0.75 | 3.33 | 2.67 | 2.23 | 1.88 | 2.57 | 1.18 |
| 0.80 | 4.78 | 4.17 | 3.65 | 5.66 | 6.6 | 3.57 |
| 0.85 | 6.61 | 6.15 | 5.62 | 18.5 | 16.8 | 12.9 |

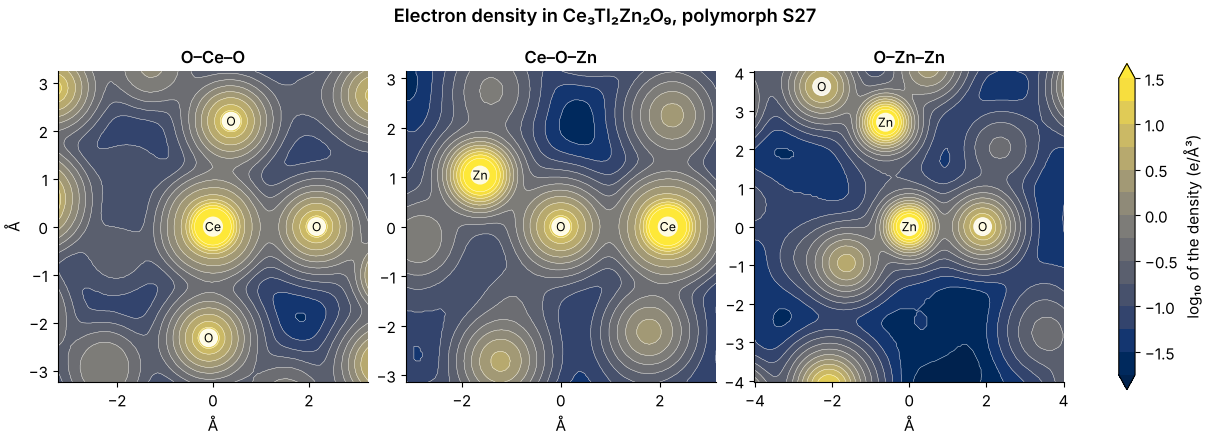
The density of all electrons in planes through O–Ce–O, Ce–O–Zn and O–Zn–Zn, with contours a quarter of a decade apart. Atoms within 0.35 Å of a plane are labelled.

The electron localisation function, ELF, is near 1 where electrons pair, 0.5 in a uniform gas, and near 0 between closed shells. It was found from the smooth valence orbitals on a grid of 48×48×100 points, so it is only qualitative near a nucleus, and means nothing inside the cores. These are its values along the same lines.

| Share | Zn–O | Ce–O | Tl–O | Zn–Zn | Tl–Tl | Tl–Zn |
| --- | --- | --- | --- | --- | --- | --- |
| 0.25 | 0.03 | 0.77 | 0.14 | 0.13 | 0.24 | 0.21 |
| 0.30 | 0.07 | 0.83 | 0.15 | 0.17 | 0.36 | 0.34 |
| 0.35 | 0.13 | 0.82 | 0.23 | 0.14 | 0.36 | 0.37 |
| 0.40 | 0.18 | 0.71 | 0.29 | 0.11 | 0.25 | 0.28 |
| 0.45 | 0.20 | 0.52 | 0.26 | 0.11 | 0.17 | 0.17 |
| 0.50 | 0.28 | 0.34 | 0.19 | 0.10 | 0.17 | 0.12 |
| 0.55 | 0.48 | 0.29 | 0.24 | 0.10 | 0.25 | 0.10 |
| 0.60 | 0.70 | 0.42 | 0.44 | 0.10 | 0.36 | 0.12 |
| 0.65 | 0.81 | 0.65 | 0.67 | 0.13 | 0.43 | 0.15 |
| 0.70 | 0.83 | 0.80 | 0.81 | 0.16 | 0.41 | 0.20 |
| 0.75 | 0.80 | 0.83 | 0.84 | 0.13 | 0.27 | 0.19 |

| Pair | Mean ELF where the density is least |
| --- | --- |
| Zn–O | 0.21 |
| Ce–O | 0.23 |
| Tl–O | 0.12 |
| Zn–Zn | 0.10 |
| Tl–Tl | 0.11 |
| Tl–Zn | 0.07 |

Its maxima above 0.6 that lie over 0.45 Å from every nucleus mark bonding pairs, lone pairs, or the closed outer shell of an anion or a cation. One this close to a heavy atom can lie inside its core. In a void with almost no density the function is unreliable. Those over 0.5 Å beyond the nearest atom's covalent radius aren't listed. This is the highest beside each site.

| Nearest site | ELF | Fractional position | Distance (Å) | Next nearest | Its distance (Å) |
| --- | --- | --- | --- | --- | --- |
| Ce12 | 0.91 | 0.958 0.146 0.660 | 0.76 | O22 | 1.96 |
| Ce3 | 0.91 | 0.958 0.500 0.670 | 0.73 | O23 | 1.87 |
| Ce5 | 0.91 | 0.583 0.708 0.330 | 0.71 | O2 | 1.88 |
| Ce11 | 0.91 | 0.938 0.062 0.340 | 0.73 | O35 | 1.93 |
| Ce10 | 0.91 | 0.917 0.708 0.340 | 0.76 | O2 | 1.89 |
| Ce9 | 0.91 | 0.312 0.146 0.670 | 0.78 | O21 | 1.89 |
| Ce4 | 0.91 | 0.583 0.083 0.320 | 0.73 | O19 | 2.05 |
| Ce6 | 0.91 | 0.354 0.542 0.720 | 0.79 | O21 | 2.05 |
| Ce2 | 0.91 | 0.708 0.854 0.460 | 0.75 | O11 | 1.95 |
| Ce1 | 0.90 | 0.271 0.792 0.500 | 0.72 | O13 | 1.95 |
| Ce8 | 0.90 | 0.167 0.333 0.540 | 0.74 | O27 | 1.91 |
| Ce7 | 0.90 | 0.625 0.417 0.500 | 0.70 | O11 | 1.97 |
| O25 | 0.88 | 0.979 0.854 0.920 | 0.57 | Zn6 | 2.14 |
| O36 | 0.87 | 0.917 0.542 0.070 | 0.58 | Tl4 | 2.16 |
| O18 | 0.86 | 0.271 0.917 0.070 | 0.57 | Tl7 | 2.08 |
| O7 | 0.86 | 0.521 0.125 0.920 | 0.61 | Tl7 | 2.05 |
| O3 | 0.85 | 0.583 0.708 0.940 | 0.61 | Tl5 | 2.22 |
| O5 | 0.85 | 0.625 0.021 0.760 | 0.60 | Zn1 | 2.09 |
| O26 | 0.85 | 0.229 0.625 0.250 | 0.62 | Ce10 | 2.14 |
| O19 | 0.85 | 0.875 0.167 0.240 | 0.58 | Ce11 | 2.01 |
| O6 | 0.85 | 0.688 0.542 0.750 | 0.59 | Ce3 | 1.86 |
| O4 | 0.85 | 0.354 0.750 0.730 | 0.58 | Ce6 | 1.86 |
| O17 | 0.85 | 0.521 0.479 0.270 | 0.61 | Ce5 | 1.76 |
| O23 | 0.85 | 0.021 0.542 0.770 | 0.59 | Zn6 | 2.18 |
| O21 | 0.85 | 0.354 0.208 0.750 | 0.59 | Ce9 | 1.84 |
| O20 | 0.85 | 0.208 0.167 0.270 | 0.59 | Ce11 | 1.76 |
| O8 | 0.85 | 0.542 0.833 0.250 | 0.62 | Ce5 | 1.88 |
| O1 | 0.85 | 0.417 0.458 0.050 | 0.60 | Tl2 | 2.24 |
| O22 | 0.85 | 0.875 0.229 0.740 | 0.57 | Ce12 | 1.86 |
| O2 | 0.85 | 0.854 0.688 0.260 | 0.59 | Ce10 | 1.86 |
| O24 | 0.85 | 0.021 0.062 0.750 | 0.61 | Ce12 | 1.94 |
| O35 | 0.85 | 0.021 0.833 0.260 | 0.61 | Ce10 | 1.81 |
| O28 | 0.84 | 0.396 0.396 0.600 | 0.59 | Ce6 | 1.82 |
| O34 | 0.84 | 0.188 0.521 0.560 | 0.59 | Ce8 | 1.77 |
| O10 | 0.84 | 0.979 0.854 0.580 | 0.60 | Ce1 | 1.94 |
| O15 | 0.84 | 0.646 0.542 0.560 | 0.59 | Ce7 | 1.87 |
| O13 | 0.84 | 0.458 0.938 0.400 | 0.59 | Ce4 | 1.86 |
| O11 | 0.84 | 0.688 0.667 0.450 | 0.58 | Ce2 | 1.80 |
| O31 | 0.84 | 0.917 0.396 0.430 | 0.58 | Ce7 | 1.94 |
| O29 | 0.84 | 0.250 0.083 0.440 | 0.57 | Ce1 | 1.98 |
| O12 | 0.84 | 0.229 0.688 0.430 | 0.58 | Ce1 | 1.82 |
| O33 | 0.84 | 0.188 0.146 0.550 | 0.59 | Ce8 | 1.76 |
| O30 | 0.84 | 0.708 0.042 0.430 | 0.60 | Ce2 | 1.82 |
| O9 | 0.84 | 0.375 0.771 0.610 | 0.57 | Ce6 | 1.84 |
| O27 | 0.84 | 0.896 0.396 0.550 | 0.60 | Ce7 | 1.99 |
| O16 | 0.84 | 0.625 0.125 0.560 | 0.60 | Ce7 | 1.94 |
| O14 | 0.84 | 0.458 0.438 0.400 | 0.57 | Ce5 | 1.85 |
| O32 | 0.84 | 0.938 0.896 0.460 | 0.58 | Ce2 | 1.96 |

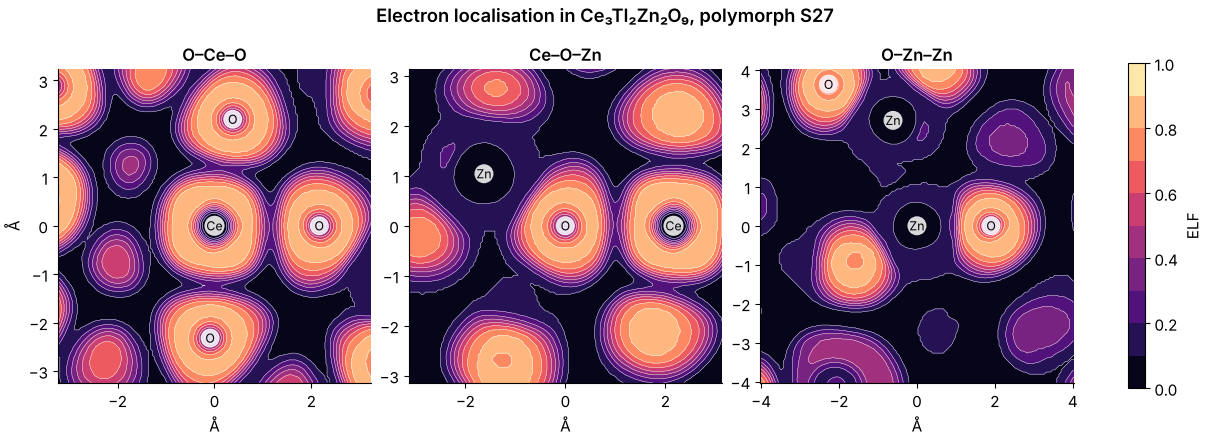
The electron localisation function of the valence electrons in planes through O–Ce–O, Ce–O–Zn and O–Zn–Zn. Atoms within 0.35 Å of a plane are labelled, and values inside their cores mean nothing. Any specks or ragged edges where the density is low are numerical noise.

VASP averages an electron's electrostatic energy in the smooth density over a small sphere round each nucleus. Between atoms of one element, a lower energy tends to bind the core electrons more tightly. It isn't a core level, which also feels exchange and correlation, and the true shape of the atom's own shells inside its sphere. So calculated core levels can split by more or less. These are VASP's values in eV, with the atoms in order of atomic number.

```
 average (electrostatic) potential at core
       1-118.6309       2-118.6142       3-118.4891       4-118.5740       5-118.5088
       6-118.5780       7-118.5896       8-118.6034       9-118.8787      10-118.7073
      11-118.8316      12-118.8333      13-118.7240      14-118.8978      15-118.7497
      16-118.8344      17-118.6492      18-118.6150      19-118.5072      20-118.5954
      21-118.5617      22-118.5466      23-118.5030      24-118.6157      25-118.4757
      26-118.4496      27-118.8638      28-118.7170      29-118.7670      30-118.7057
      31-118.7237      32-118.8407      33-118.8027      34-118.6944      35-118.5641
      36-118.5558      37 -67.5275      38 -67.6301      39 -67.6615      40 -67.4795
      41 -67.7593      42 -67.6741      43 -67.6822      44 -67.8671      45 -88.9965
      46 -88.9544      47 -88.6183      48 -89.0912      49 -88.8248      50 -89.0408
      51 -88.9911      52 -88.9585      53 -88.8219      54 -88.4288      55 -88.6458
      56 -88.4364      57 -53.2564      58 -53.9482      59 -53.8930      60 -53.6047
      61 -53.4177      62 -53.2289      63 -53.3631      64 -53.7763
```

| Site | Energy at the core (eV) | Below the element's mean (eV) | Madelung potential of the Bader charges (V) | Of the nominal charges (V) |
| --- | --- | --- | --- | --- |
| Ce1 | -88.996 | +0.18 | -23.22 | -37.09 |
| Ce2 | -88.954 | +0.14 | -23.24 | -37.14 |
| Ce3 | -88.618 | -0.20 | -23.08 | -37.82 |
| Ce4 | -89.091 | +0.27 | -23.06 | -37.44 |
| Ce5 | -88.825 | +0.01 | -23.14 | -37.75 |
| Ce6 | -89.041 | +0.22 | -23.12 | -37.84 |
| Ce7 | -88.991 | +0.17 | -23.24 | -37.14 |
| Ce8 | -88.959 | +0.14 | -23.28 | -37.20 |
| Ce9 | -88.822 | 0.00 | -23.23 | -38.14 |
| Ce10 | -88.429 | -0.39 | -23.53 | -38.26 |
| Ce11 | -88.646 | -0.17 | -23.19 | -37.70 |
| Ce12 | -88.436 | -0.38 | -23.42 | -38.37 |
| Tl1 | -53.256 | -0.30 | -6.72 | -11.31 |
| Tl2 | -53.948 | +0.39 | -6.40 | -11.84 |
| Tl3 | -53.893 | +0.33 | -5.01 | -9.97 |
| Tl4 | -53.605 | +0.04 | -6.00 | -11.51 |
| Tl5 | -53.418 | -0.14 | -7.31 | -13.11 |
| Tl6 | -53.229 | -0.33 | -6.77 | -11.70 |
| Tl7 | -53.363 | -0.20 | -6.84 | -12.56 |
| Tl8 | -53.776 | +0.22 | -5.21 | -9.95 |
| Zn1 | -67.528 | -0.13 | -16.51 | -27.15 |
| Zn2 | -67.630 | -0.03 | -16.53 | -27.19 |
| Zn3 | -67.662 | 0.00 | -16.24 | -26.55 |
| Zn4 | -67.480 | -0.18 | -16.65 | -26.97 |
| Zn5 | -67.759 | +0.10 | -15.82 | -27.46 |
| Zn6 | -67.674 | +0.01 | -15.91 | -26.58 |
| Zn7 | -67.682 | +0.02 | -15.80 | -25.88 |
| Zn8 | -67.867 | +0.21 | -15.96 | -27.50 |
| O1 | -118.631 | -0.03 | +11.20 | +16.61 |
| O2 | -118.614 | -0.05 | +12.68 | +21.34 |
| O3 | -118.489 | -0.17 | +10.86 | +15.79 |
| O4 | -118.574 | -0.09 | +13.61 | +22.01 |
| O5 | -118.509 | -0.15 | +13.17 | +21.26 |
| O6 | -118.578 | -0.08 | +13.58 | +21.86 |
| O7 | -118.590 | -0.07 | +11.98 | +17.67 |
| O8 | -118.603 | -0.06 | +13.02 | +21.48 |
| O9 | -118.879 | +0.22 | +13.43 | +24.08 |
| O10 | -118.707 | +0.05 | +13.96 | +24.79 |
| O11 | -118.832 | +0.17 | +13.62 | +24.50 |
| O12 | -118.833 | +0.17 | +13.92 | +24.87 |
| O13 | -118.724 | +0.06 | +13.05 | +23.53 |
| O14 | -118.898 | +0.24 | +13.42 | +24.20 |
| O15 | -118.750 | +0.09 | +13.32 | +23.95 |
| O16 | -118.834 | +0.17 | +13.94 | +24.78 |
| O17 | -118.649 | -0.01 | +13.89 | +22.75 |
| O18 | -118.615 | -0.05 | +11.65 | +17.44 |
| O19 | -118.507 | -0.15 | +12.96 | +21.47 |
| O20 | -118.595 | -0.07 | +13.68 | +22.30 |
| O21 | -118.562 | -0.10 | +12.83 | +20.78 |
| O22 | -118.547 | -0.11 | +12.33 | +20.57 |
| O23 | -118.503 | -0.16 | +12.96 | +21.20 |
| O24 | -118.616 | -0.05 | +12.60 | +20.94 |
| O25 | -118.476 | -0.19 | +11.89 | +17.92 |
| O26 | -118.450 | -0.21 | +12.95 | +21.28 |
| O27 | -118.864 | +0.20 | +13.89 | +24.88 |
| O28 | -118.717 | +0.06 | +13.03 | +23.34 |
| O29 | -118.767 | +0.11 | +13.27 | +24.01 |
| O30 | -118.706 | +0.04 | +13.22 | +23.86 |
| O31 | -118.724 | +0.06 | +13.86 | +24.80 |
| O32 | -118.841 | +0.18 | +13.82 | +24.91 |
| O33 | -118.803 | +0.14 | +13.55 | +24.26 |
| O34 | -118.694 | +0.03 | +13.22 | +23.75 |
| O35 | -118.564 | -0.10 | +12.49 | +21.20 |
| O36 | -118.556 | -0.11 | +12.40 | +18.83 |

The Madelung potentials are Ewald sums over point charges at the other nuclei. A higher one binds electrons more tightly, but it leaves out the atom's own charge and the shapes of its neighbours, so it need not follow small shifts. Their energy, E = ½ Σ qV, is -11.13 eV per atom with the Bader charges and -30.60 with the nominal ones.

## Powder patterns and thermal motion of polymorph S27

DFT here is VASP in r²SCAN+rVV10.

The phonons here are calculated in the learned interatomic potential that was used for the structure search.

A powder pattern is how a laboratory would recognise the phase. The lines' places follow from the cell by Bragg's law, λ = 2d sin θ, and their strengths from the structure factor F = Σ f·exp(−2π² g·U·g)·exp(2πi g·r), summed over the atoms. Here g is the reciprocal vector of length 1/d, r an atom's place, U its tensor of mean square displacements, and f its scattering strength. For X-rays f starts at the atomic number and falls with sin θ/λ, and for neutrons it's a fixed length, which doesn't grow with the atomic number. Both come from standard tables for neutral, natural atoms. The wavelength is set to λ = 1.5406 Å (copper Kα₁) throughout.

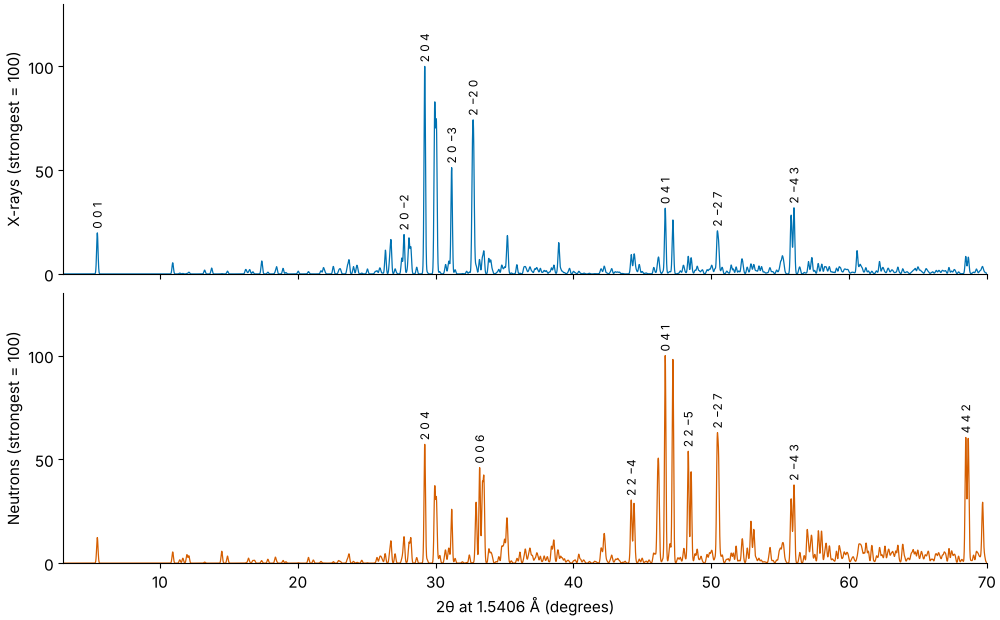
The calculated powder pattern of S27, for X-rays (top) and neutrons (bottom). Lines are given a full width of 0.12°, and some strong peaks are labelled, in the conventional cell of S27, by the reflection that adds the most at their top.

### Polymorph S27

DFT's static cell, in P1, has a = 7.707, b = 7.780 and c = 16.554 Å, with α = 83.5°, β = 79.7° and γ = 89.9°. No thermal expansion could be calculated for it, so that cell is used, and a warm sample's lines would shift.

Its harmonic phonons in the learned potential aren't all real as interpolated, so no thermal factors are applied, and the lines at high angles are too strong.

#### The strongest X-ray line, worked through

For 2 0 4, d = 3.0542 Å, so 2θ = 29.22° and sin θ/λ = 0.1637 per Å. Each element's sum is over its atoms in the calculated cell of 64, and holds their phases.

| Element | f (electrons) | Sum, real part | Imaginary part |
| --- | --- | --- | --- |
| O | 6.24 | 0.451 | −0.112 |
| Zn | 25.60 | −3.255 | 2.892 |
| Ce | 48.65 | −8.928 | 7.679 |
| Tl | 71.77 | −6.202 | 4.201 |

Adding f times each sum gives |F| = 1217.2 electrons. The line's strength is |F|² times the number of equivalent reflections, 2, times the Lorentz and polarisation factor (1 + cos²2θ)/(sin²θ·cos θ) = 28.6. Neutrons have the same form without the factor 1 + cos²2θ.

#### Lines

From 2θ = 3.1° to 70°, 422 distinct reflections reach 1% of the strongest for X-rays or for neutrons. These are the 150 strongest. Reflections that overlap are listed apart.

| h k l | d (Å) | 2θ (°) | Equivalents | X-ray F (electrons) | X-ray strength (strongest = 100) | Neutron F (fm) | Neutron strength (strongest = 100) |
| --- | --- | --- | --- | --- | --- | --- | --- |
| 0 0 1 | 16.1766 | 5.46 | 2 | 98.6 | 20.2 | 13.1 | 12.4 |
| 0 0 2 | 8.0883 | 10.93 | 2 | 103.5 | 5.5 | 17.3 | 5.4 |
| 1 0 1 | 7.3964 | 11.96 | 2 | 20.2 | 0.2 | 16.4 | 4.1 |
| 0 1 1 | 7.3086 | 12.10 | 2 | 46.1 | 0.9 | 15.5 | 3.5 |
| 1 0 2 | 6.1084 | 14.49 | 2 | 23.5 | 0.2 | 23.6 | 5.8 |
| 0 1 2 | 5.9402 | 14.90 | 2 | 70.9 | 1.4 | 18.7 | 3.4 |
| 1 0 −2 | 5.0917 | 17.40 | 2 | 147.1 | 4.3 | 6.3 | 0.3 |
| 1 1 −1 | 4.8006 | 18.47 | 2 | 139.1 | 3.4 | 9.6 | 0.6 |
| 1 −1 3 | 3.9341 | 22.58 | 2 | 178.2 | 3.7 | 12.9 | 0.7 |
| 0 1 4 | 3.7661 | 23.60 | 2 | 189.4 | 3.8 | 21.4 | 1.8 |
| −1 1 3 | 3.7478 | 23.72 | 2 | 253.0 | 6.7 | 33.3 | 4.4 |
| 2 0 2 | 3.6982 | 24.04 | 2 | 187.9 | 3.6 | 14.9 | 0.9 |
| 2 1 2 | 3.3817 | 26.33 | 2 | 89.2 | 0.7 | 31.6 | 3.2 |
| 2 1 0 | 3.3783 | 26.36 | 2 | 210.2 | 3.7 | 15.4 | 0.8 |
| 1 2 2 | 3.3773 | 26.37 | 2 | 237.0 | 4.7 | 13.9 | 0.6 |
| 0 2 −2 | 3.3399 | 26.67 | 2 | 271.8 | 6.1 | 37.0 | 4.3 |
| 1 −1 4 | 3.3285 | 26.76 | 2 | 229.6 | 4.3 | 31.5 | 3.1 |
| 0 2 3 | 3.3278 | 26.77 | 2 | 323.9 | 8.5 | 43.2 | 5.9 |
| 2 −1 2 | 3.2919 | 27.07 | 2 | 175.3 | 2.4 | 38.4 | 4.5 |
| 0 0 5 | 3.2353 | 27.55 | 2 | 316.9 | 7.7 | 22.8 | 1.5 |
| 2 0 −2 | 3.2164 | 27.71 | 2 | 497.9 | 18.7 | 58.7 | 10.1 |
| −1 1 4 | 3.1775 | 28.06 | 2 | 330.0 | 8.0 | 40.2 | 4.6 |
| 2 1 −1 | 3.1754 | 28.08 | 2 | 332.6 | 8.1 | 41.9 | 5.0 |
| 1 −2 2 | 3.1640 | 28.18 | 2 | 265.3 | 5.1 | 43.2 | 5.3 |
| 1 2 3 | 3.1600 | 28.22 | 2 | 341.5 | 8.5 | 51.5 | 7.5 |
| 0 1 5 | 3.1151 | 28.63 | 2 | 216.4 | 3.3 | 31.4 | 2.7 |
| 2 0 4 | 3.0542 | 29.22 | 2 | 1217.2 | 100.0 | 144.7 | 55.7 |
| 0 2 −3 | 2.9821 | 29.94 | 2 | 1118.9 | 80.2 | 118.9 | 35.9 |
| 0 2 4 | 2.9701 | 30.06 | 2 | 1057.6 | 71.0 | 109.1 | 30.0 |
| 2 1 −2 | 2.9066 | 30.74 | 2 | 267.9 | 4.3 | 46.0 | 5.1 |
| 1 −2 3 | 2.8898 | 30.92 | 2 | 214.0 | 2.7 | 39.9 | 3.8 |
| 1 2 4 | 2.8836 | 30.99 | 2 | 287.1 | 4.9 | 47.0 | 5.3 |
| 0 1 −5 | 2.8688 | 31.15 | 2 | 277.8 | 4.5 | 23.3 | 1.3 |
| 2 0 −3 | 2.8671 | 31.17 | 2 | 903.3 | 47.9 | 103.1 | 25.0 |
| −2 1 3 | 2.7567 | 32.45 | 2 | 131.4 | 0.9 | 42.7 | 4.0 |
| 2 2 1 | 2.7382 | 32.68 | 2 | 976.1 | 50.6 | 9.2 | 0.2 |
| 2 −2 0 | 2.7314 | 32.76 | 2 | 1017.9 | 54.7 | 0.4 | 0.0 |
| 2 2 2 | 2.7190 | 32.91 | 2 | 216.5 | 2.4 | 84.2 | 15.1 |
| 2 −2 1 | 2.7150 | 32.97 | 2 | 137.8 | 1.0 | 88.7 | 16.7 |
| 1 0 6 | 2.6986 | 33.17 | 2 | 260.1 | 3.5 | 29.0 | 1.8 |
| 0 0 6 | 2.6961 | 33.20 | 2 | 278.6 | 4.0 | 146.6 | 45.0 |
| 2 2 0 | 2.6810 | 33.40 | 2 | 381.5 | 7.4 | 130.9 | 35.5 |
| −2 2 1 | 2.6721 | 33.51 | 2 | 452.7 | 10.3 | 138.0 | 39.2 |
| 0 2 −4 | 2.6455 | 33.86 | 2 | 376.2 | 7.0 | 50.0 | 5.0 |
| 0 2 5 | 2.6347 | 34.00 | 2 | 350.8 | 6.0 | 43.8 | 3.8 |
| 0 3 1 | 2.5907 | 34.59 | 2 | 216.2 | 2.2 | 40.2 | 3.1 |
| 0 3 0 | 2.5759 | 34.80 | 2 | 298.7 | 4.1 | 61.9 | 7.3 |
| 3 0 1 | 2.5683 | 34.91 | 2 | 198.9 | 1.8 | 58.7 | 6.6 |
| 2 2 −1 | 2.5605 | 35.02 | 2 | 265.7 | 3.2 | 75.1 | 10.7 |
| −2 2 2 | 2.5506 | 35.16 | 2 | 332.4 | 5.0 | 90.0 | 15.2 |
| 3 0 2 | 2.5463 | 35.22 | 2 | 296.7 | 4.0 | 52.2 | 5.1 |
| 2 0 −4 | 2.5458 | 35.22 | 2 | 508.9 | 11.7 | 58.1 | 6.3 |
| 0 3 −1 | 2.4995 | 35.90 | 2 | 319.7 | 4.4 | 31.2 | 1.8 |
| 0 1 −6 | 2.4589 | 36.51 | 2 | 248.7 | 2.6 | 58.4 | 6.0 |
| −1 3 1 | 2.4439 | 36.74 | 2 | 163.8 | 1.1 | 44.8 | 3.5 |
| 3 −1 1 | 2.4377 | 36.84 | 2 | 231.4 | 2.2 | 49.1 | 4.2 |
| 1 3 0 | 2.4252 | 37.04 | 2 | 134.0 | 0.7 | 42.6 | 3.1 |
| 1 −2 5 | 2.3416 | 38.41 | 2 | 115.2 | 0.5 | 46.2 | 3.4 |
| 1 2 6 | 2.3349 | 38.53 | 2 | 150.2 | 0.8 | 52.7 | 4.4 |
| 1 0 7 | 2.3310 | 38.59 | 2 | 326.6 | 3.9 | 75.4 | 9.0 |
| 2 −2 4 | 2.3162 | 38.85 | 2 | 154.4 | 0.9 | 46.4 | 3.4 |
| 0 0 7 | 2.3109 | 38.94 | 2 | 637.7 | 14.7 | 34.8 | 1.9 |
| 1 1 7 | 2.3032 | 39.08 | 2 | 256.3 | 2.4 | 45.3 | 3.2 |
| −2 1 5 | 2.2315 | 40.39 | 2 | 158.7 | 0.8 | 49.9 | 3.6 |
| 2 −2 5 | 2.1388 | 42.22 | 2 | 294.7 | 2.6 | 76.5 | 7.9 |
| 2 2 6 | 2.1357 | 42.28 | 2 | 242.8 | 1.8 | 68.4 | 6.3 |
| 1 0 8 | 2.0480 | 44.19 | 2 | 306.2 | 2.6 | 73.5 | 6.7 |
| 2 2 −4 | 2.0473 | 44.20 | 2 | 486.1 | 6.4 | 135.8 | 23.0 |
| −2 2 5 | 2.0389 | 44.40 | 2 | 494.9 | 6.6 | 143.7 | 25.6 |
| 1 1 8 | 2.0368 | 44.44 | 2 | 352.3 | 3.3 | 57.5 | 4.1 |
| 0 0 8 | 2.0221 | 44.78 | 2 | 394.8 | 4.1 | 38.7 | 1.8 |
| 1 1 −7 | 1.9782 | 45.83 | 2 | 352.9 | 3.1 | 55.5 | 3.6 |
| 1 3 6 | 1.9737 | 45.94 | 2 | 160.5 | 0.6 | 58.0 | 3.9 |
| 2 −2 6 | 1.9671 | 46.11 | 2 | 405.6 | 4.1 | 168.0 | 32.7 |
| 2 2 7 | 1.9637 | 46.19 | 2 | 530.4 | 6.9 | 183.2 | 38.8 |
| 0 4 1 | 1.9449 | 46.66 | 2 | 1142.6 | 31.4 | 296.7 | 100.0 |
| 0 4 0 | 1.9319 | 47.00 | 2 | 128.9 | 0.4 | 71.3 | 5.7 |
| 0 4 2 | 1.9301 | 47.04 | 2 | 138.2 | 0.5 | 62.4 | 4.4 |
| 4 0 2 | 1.9240 | 47.20 | 2 | 568.7 | 7.6 | 181.0 | 36.5 |
| 4 0 1 | 1.9229 | 47.23 | 2 | 903.5 | 19.1 | 241.6 | 64.9 |
| 3 1 −4 | 1.8929 | 48.03 | 2 | 283.1 | 1.8 | 70.3 | 5.3 |
| 3 0 7 | 1.8829 | 48.30 | 2 | 188.6 | 0.8 | 85.6 | 7.9 |
| 2 2 −5 | 1.8813 | 48.34 | 2 | 587.8 | 7.7 | 204.6 | 44.8 |
| −2 2 6 | 1.8739 | 48.54 | 2 | 593.2 | 7.7 | 204.0 | 44.2 |
| 3 2 6 | 1.8574 | 49.00 | 2 | 330.9 | 2.4 | 58.1 | 3.5 |
| 2 −2 7 | 1.8080 | 50.43 | 2 | 938.9 | 17.8 | 230.3 | 52.8 |
| 2 2 8 | 1.8046 | 50.54 | 2 | 814.4 | 13.3 | 211.2 | 44.3 |
| 1 1 −8 | 1.7743 | 51.46 | 2 | 397.2 | 3.0 | 65.1 | 4.1 |
| 1 2 −7 | 1.7696 | 51.61 | 2 | 318.1 | 1.9 | 70.3 | 4.7 |
| −1 2 8 | 1.7631 | 51.81 | 2 | 423.5 | 3.4 | 84.7 | 6.8 |
| 3 −2 6 | 1.7500 | 52.23 | 2 | 271.6 | 1.4 | 66.6 | 4.2 |
| 3 2 7 | 1.7487 | 52.27 | 2 | 412.6 | 3.2 | 84.2 | 6.7 |
| 2 3 −4 | 1.7382 | 52.61 | 2 | 377.2 | 2.6 | 68.9 | 4.4 |
| 2 2 −6 | 1.7299 | 52.88 | 2 | 489.3 | 4.3 | 137.6 | 17.5 |
| −2 2 7 | 1.7235 | 53.10 | 2 | 460.5 | 3.8 | 130.3 | 15.5 |
| 0 2 −8 | 1.7123 | 53.47 | 2 | 451.0 | 3.6 | 29.2 | 0.8 |
| 0 2 9 | 1.7067 | 53.66 | 2 | 434.2 | 3.3 | 23.6 | 0.5 |
| 2 4 −1 | 1.6673 | 55.03 | 2 | 544.9 | 4.9 | 84.0 | 6.1 |
| 2 0 −8 | 1.6638 | 55.16 | 2 | 512.8 | 4.3 | 43.4 | 1.6 |
| −2 4 3 | 1.6613 | 55.25 | 2 | 481.1 | 3.8 | 74.7 | 4.8 |
| 4 2 5 | 1.6469 | 55.77 | 2 | 872.4 | 12.2 | 130.6 | 14.4 |
| 4 −2 4 | 1.6459 | 55.81 | 2 | 973.4 | 15.2 | 134.3 | 15.3 |
| 4 2 −1 | 1.6445 | 55.86 | 2 | 601.0 | 5.8 | 90.5 | 6.9 |
| 2 −4 3 | 1.6411 | 55.99 | 2 | 963.3 | 14.8 | 133.4 | 15.0 |
| −4 2 2 | 1.6401 | 56.02 | 2 | 571.4 | 5.2 | 91.4 | 7.0 |
| 2 4 5 | 1.6400 | 56.03 | 2 | 828.0 | 10.9 | 114.7 | 11.1 |
| 3 2 8 | 1.6400 | 56.03 | 2 | 329.5 | 1.7 | 65.8 | 3.6 |
| 3 −3 5 | 1.6208 | 56.75 | 2 | 187.4 | 0.5 | 62.3 | 3.2 |
| 4 0 7 | 1.6153 | 56.96 | 2 | 94.1 | 0.1 | 129.8 | 13.8 |
| 2 4 −2 | 1.6128 | 57.06 | 2 | 625.1 | 6.0 | 94.4 | 7.3 |
| 4 0 −4 | 1.6082 | 57.24 | 2 | 328.0 | 1.6 | 78.0 | 4.9 |
| −2 4 4 | 1.6062 | 57.31 | 2 | 631.8 | 6.0 | 91.2 | 6.7 |
| 2 2 −7 | 1.5943 | 57.78 | 2 | 418.7 | 2.6 | 124.3 | 12.4 |
| −2 2 8 | 1.5888 | 58.00 | 2 | 394.6 | 2.3 | 124.1 | 12.3 |
| 4 2 −2 | 1.5877 | 58.05 | 2 | 431.0 | 2.7 | 62.5 | 3.1 |
| −4 2 3 | 1.5832 | 58.23 | 2 | 447.2 | 2.9 | 63.0 | 3.1 |
| 0 4 −5 | 1.5804 | 58.34 | 2 | 373.3 | 2.0 | 92.2 | 6.7 |
| 0 4 7 | 1.5743 | 58.59 | 2 | 385.9 | 2.1 | 89.3 | 6.2 |
| 0 2 −9 | 1.5622 | 59.09 | 2 | 405.7 | 2.3 | 86.0 | 5.7 |
| 0 2 10 | 1.5575 | 59.28 | 2 | 469.9 | 3.1 | 100.5 | 7.8 |
| −3 3 5 | 1.5550 | 59.39 | 2 | 395.4 | 2.2 | 76.8 | 4.5 |
| 2 4 −3 | 1.5489 | 59.65 | 2 | 299.6 | 1.2 | 65.4 | 3.3 |
| −2 4 5 | 1.5421 | 59.93 | 2 | 334.0 | 1.5 | 65.3 | 3.2 |
| 4 0 8 | 1.5271 | 60.59 | 2 | 825.1 | 9.1 | 32.5 | 0.8 |
| 2 3 −6 | 1.5246 | 60.70 | 2 | 314.8 | 1.3 | 70.9 | 3.7 |
| 4 0 −5 | 1.5200 | 60.90 | 2 | 338.5 | 1.5 | 72.7 | 3.9 |
| −4 2 4 | 1.5183 | 60.97 | 2 | 382.3 | 1.9 | 68.9 | 3.5 |
| 1 5 3 | 1.5126 | 61.23 | 2 | 218.5 | 0.6 | 67.1 | 3.3 |
| 5 1 1 | 1.5038 | 61.63 | 2 | 234.0 | 0.7 | 75.1 | 4.1 |
| 1 −5 1 | 1.5025 | 61.68 | 2 | 159.0 | 0.3 | 66.5 | 3.2 |
| 0 4 −6 | 1.4911 | 62.21 | 2 | 535.5 | 3.6 | 36.4 | 0.9 |
| 1 4 8 | 1.4910 | 62.21 | 2 | 396.1 | 2.0 | 80.0 | 4.6 |
| 5 1 0 | 1.4826 | 62.61 | 2 | 231.9 | 0.7 | 96.5 | 6.6 |
| 0 0 11 | 1.4706 | 63.17 | 2 | 322.5 | 1.3 | 77.7 | 4.2 |
| −5 1 1 | 1.4660 | 63.39 | 2 | 202.4 | 0.5 | 79.6 | 4.4 |
| 2 0 11 | 1.4629 | 63.54 | 2 | 473.6 | 2.7 | 88.7 | 5.5 |
| −3 1 8 | 1.4557 | 63.90 | 2 | 432.6 | 2.2 | 93.2 | 6.0 |
| 4 0 9 | 1.4404 | 64.66 | 2 | 234.8 | 0.6 | 86.5 | 5.1 |
| 1 0 −11 | 1.3973 | 66.91 | 2 | 288.1 | 0.9 | 81.2 | 4.3 |
| 2 5 −1 | 1.3955 | 67.01 | 2 | 308.0 | 1.0 | 76.7 | 3.8 |
| 0 5 −4 | 1.3912 | 67.24 | 2 | 403.0 | 1.7 | 73.6 | 3.5 |
| 4 1 −6 | 1.3908 | 67.26 | 2 | 377.8 | 1.5 | 76.6 | 3.8 |
| 4 4 3 | 1.3692 | 68.47 | 2 | 608.5 | 3.8 | 215.0 | 28.9 |
| 4 4 2 | 1.3691 | 68.48 | 2 | 642.3 | 4.2 | 220.0 | 30.3 |
| 5 2 6 | 1.3665 | 68.62 | 2 | 183.1 | 0.3 | 77.0 | 3.7 |
| 4 −4 1 | 1.3664 | 68.63 | 2 | 499.9 | 2.5 | 201.8 | 25.4 |
| 5 −2 5 | 1.3658 | 68.66 | 2 | 182.5 | 0.3 | 84.7 | 4.5 |
| 4 −4 0 | 1.3657 | 68.67 | 2 | 734.4 | 5.5 | 225.6 | 31.7 |
| −3 1 9 | 1.3560 | 69.23 | 2 | 378.5 | 1.4 | 71.8 | 3.2 |
| 0 0 12 | 1.3481 | 69.70 | 2 | 520.2 | 2.7 | 206.8 | 26.1 |

### Limits

Texture, absorption, anomalous scattering and diffuse scattering are left out. No thermal factors or expansion could be calculated for S27, since too many of its interpolated phonons in the learned potential are imaginary.

## Optical properties of Ce3Tl2Zn2O9 in polymorph S27

It is one ordered structure, in space group P1.

#### Set-up

The cell has 64 atoms, and these vectors in Å, which fix the axes x, y and z and all fractional coordinates: a₁ = (7.7073, 0.0009, -0.0222); a₂ = (0.0164, 7.7797, -0.0100); a₃ = (3.0184, 1.8997, 16.1656). The ground state is that of r²SCAN+rVV10 in VASP, at 600 eV on a 3×2×1 mesh, with 576 valence electrons.

```
       N       E                     dE             d eps       ncg     rms          rms(c)
DAV:   1    -0.122759662864E+04   -0.12276E+04   -0.27233E-04  4400   0.589E-02    0.485E-02
DAV:   2    -0.122759662927E+04   -0.62894E-06   -0.22797E-05  2104   0.258E-02    0.454E-02
DAV:   3    -0.122759662716E+04    0.21085E-05   -0.44778E-06  1632   0.213E-02    0.382E-02
DAV:   4    -0.122759662502E+04    0.21406E-05   -0.59618E-06  1632   0.591E-02    0.165E-02
DAV:   5    -0.122759662565E+04   -0.62474E-06   -0.14229E-05  1632   0.190E-02
   1 F= -.12275966E+04 E0= -.12275966E+04  d E =-.710025E-76
```

Its density was then held while many empty bands were found on other meshes. ε₂ is the sum of the squared dipoles of all the vertical transitions at each energy, broadened by Gaussians of 0.1 eV, since tetrahedra need too much memory in so large a cell. This treats electrons and holes as independent, so it has no excitons, no local fields and no transitions that need a phonon. These are the optical run's main settings.

```
ENCUT = 600
NBANDS = 560
ISMEAR = 0
SIGMA = 0.1
METAGGA = R2SCAN
LUSE_VDW = True
BPARAM = 11.95
CPARAM = 0.0093
ICHARG = 11
LOPTICS = True
OMEGAMAX = 120
NEDOS = 12001
CSHIFT = 1e-06
```

#### Convergence

On the 2×2×1 mesh VASP's real part begins with the static tensor:

```
  frequency dependent      REAL DIELECTRIC FUNCTION (independent particle, no local field effects) density-density
     E(ev)        X           Y           Z
    0.000000    6.587892    6.775134    6.514820
```

On the 3×3×2 mesh VASP's real part begins with the static tensor:

```
  frequency dependent      REAL DIELECTRIC FUNCTION (independent particle, no local field effects) density-density
     E(ev)        X           Y           Z
    0.000000    6.609685    6.835048    6.514756
```

| Mesh | Distinct points | Bands | Complete to (eV) | Least direct gap (eV) | ε₁(0) along x | Along y | Along z | Mean |
| --- | --- | --- | --- | --- | --- | --- | --- | --- |
| 2×2×1 | 4 | 560 | 17.99 | 0.953 | 6.586 | 6.773 | 6.512 | 6.624 |
| 3×3×2 | 10 | 560 | 18.08 | 1.015 | 6.608 | 6.833 | 6.513 | 6.651 |

A run is complete up to its top band's lowest level, measured from the valence top. VASP rounds the number of bands up to suit its processors, so two meshes can have unlike numbers. The finer mesh is the one used from here on. As a check, the static limit was also summed directly from the dipoles at the mesh's points, as ε = 1 + (8π e²/V) Σ w r²/ΔE, where r² is the squared dipole as a mean over x, y and z, with e² = 14.400 eV Å, V = 969.97 Å³ and w each point's weight with its spins. That gives 6.651, against 6.653 from VASP. Up to 15 eV, where both runs are complete, this sum is 6.272 on the coarser mesh and 6.298 on the finer. The table shows how this sum and the oscillator strengths build up with the transitions' energy.

| Up to (eV) | ε₁(0) so far | Electrons' worth of strength |
| --- | --- | --- |
| 2 | 1.220 | 0.44 |
| 3 | 2.385 | 6.03 |
| 4 | 3.455 | 15.08 |
| 5 | 4.151 | 24.93 |
| 6 | 4.637 | 35.13 |
| 7 | 4.904 | 43.01 |
| 8 | 5.161 | 53.20 |
| 9 | 5.414 | 66.07 |
| 10 | 5.663 | 81.89 |
| 12 | 6.046 | 114.09 |
| 14 | 6.247 | 137.40 |
| 16 | 6.340 | 152.07 |
| 18 | 6.408 | 165.84 |
| 20 | 6.463 | 179.80 |
| 22 | 6.515 | 196.03 |
| 24 | 6.566 | 214.97 |
| 26 | 6.606 | 232.22 |
| 28 | 6.634 | 246.90 |
| 30 | 6.644 | 252.18 |
| all | 6.651 | 257.50 |

A complete set of bands would give about the cell's 576 electrons, so 318 are missing, all in transitions above 18.08 eV. One electron's strength at the energy ΔE adds (4π e² ħ²/mV)/ΔE² = 1.42 eV²/ΔE² to the static permittivity. So the permittivity here is too low, by at most 318 × 1.42/18.08² = 1.39, and by less as far as those transitions lie higher.

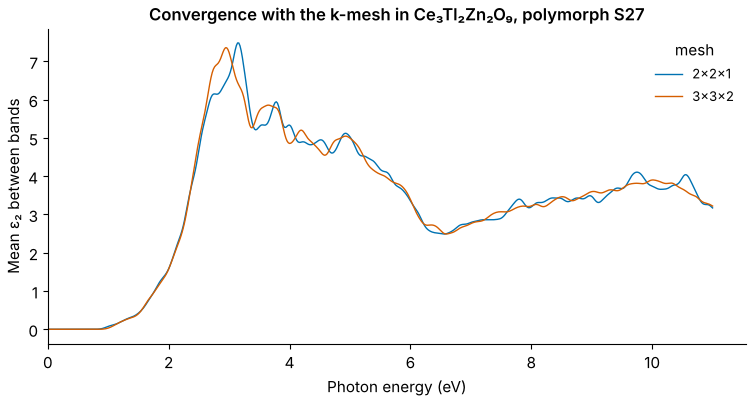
The mean ε₂ of transitions between bands on each k-mesh, as calculated, with no shift and no further smoothing.

#### The gap

The band edges were sought on the finer mesh and in a further run at the held density, at Γ and at the band edges' own points. These are VASP's levels in eV round the gap, where the edges and the least direct gap lie.

```
 k-point     1 :       0.0000    0.3333    0.0000
  band No.  band energies     occupation
    287       4.2001      2.00000
    288       4.3306      2.00000
    289       5.3459      0.00000
    290       5.3639      0.00000
 k-point     2 :       0.0000    0.0000    0.5000
  band No.  band energies     occupation
    287       3.9694      2.00000
    288       4.1691      2.00000
    289       5.3256      0.00000
    290       5.3407      0.00000
```

So r²SCAN+rVV10 has the valence top at (0, 0.333, 0) and the conduction bottom at (0, 0, 0.5), and its gap is 5.3256 − 4.3306 = 0.995 eV. The least direct gap is 1.015 eV, at (0, 0.333, 0).

A semilocal functional tends to make gaps too narrow, so the levels were calculated again in the hybrid HSE06. A gap needs fewer k-points than a spectrum does. It was run at 500 eV on a 2×2×1 mesh, with the band edges' own points added at no weight where the mesh lacks them. r²SCAN was run first with the same settings and no rVV10, to give the starting orbitals and a gap to compare with.

```
 k-point     3 :       0.0000    0.5000    0.0000
  band No.  band energies     occupation
    287       4.2423      2.00000
    288       4.4097      2.00000
    289       5.3575      0.00000
    290       5.3844      0.00000
 k-point     6 :       0.0000    0.0000    0.5000
  band No.  band energies     occupation
    287       3.9799      2.00000
    288       4.1810      2.00000
    289       5.3319      0.00000
    290       5.3550      0.00000
```

Its gap is 5.3319 − 4.4097 = 0.922 eV, and its least direct gap among these few points 0.948 eV. The hybrid then took these settings and cycles.

```
ENCUT = 500
NBANDS = 384
GGA = PE
LHFCALC = True
HFSCREEN = 0.20787
PRECFOCK = Fast
```

```
       N       E                     dE             d eps       ncg     rms          rms(c)
DAV:   1    -0.526865806395E+03   -0.52687E+03   -0.99999E+00  7824   0.383E+01    0.318E+01
DAV:   2    -0.525349392298E+03    0.15164E+01   -0.48554E+00  7056   0.882E+00    0.360E+01
DAV:   3    -0.525306221727E+03    0.43171E-01   -0.16625E+00  6968   0.538E+00    0.446E+01
DAV:   4    -0.525364034562E+03   -0.57813E-01   -0.52236E-01  7456   0.246E+00    0.498E+01
DAV:   5    -0.525300988586E+03    0.63046E-01   -0.21998E-01  6952   0.175E+00    0.386E+01
DAV:   6    -0.525318468402E+03   -0.17480E-01   -0.15456E-01  7688   0.947E-01    0.261E+01
DAV:   7    -0.525315744685E+03    0.27237E-02   -0.11344E-02  4384   0.556E-01    0.196E+01
DAV:   8    -0.525315804480E+03   -0.59795E-04   -0.38464E-03  4168   0.290E-01
   1 F= -.52531580E+03 E0= -.52531580E+03  d E =-.315472E-18
```

These are its levels at every point that was run.

```
 k-point     1 :       0.0000    0.0000    0.0000
  band No.  band energies     occupation
    287       3.6386      2.00000
    288       3.9730      2.00000
    289       5.9918      0.00000
    290       6.0092      0.00000
 k-point     2 :       0.5000    0.0000    0.0000
  band No.  band energies     occupation
    287       3.8838      2.00000
    288       4.2093      2.00000
    289       6.0238      0.00000
    290       6.0333      0.00000
 k-point     3 :       0.0000    0.5000    0.0000
  band No.  band energies     occupation
    287       4.0446      2.00000
    288       4.2093      2.00000
    289       6.0288      0.00000
    290       6.0424      0.00000
 k-point     4 :       0.5000    0.5000    0.0000
  band No.  band energies     occupation
    287       3.6291      2.00000
    288       3.8872      2.00000
    289       6.0332      0.00000
    290       6.0511      0.00000
 k-point     5 :       0.0000    0.3333    0.0000
  band No.  band energies     occupation
    287       3.9940      2.00000
    288       4.1357      2.00000
    289       6.0168      0.00000
    290       6.0318      0.00000
 k-point     6 :       0.0000    0.0000    0.5000
  band No.  band energies     occupation
    287       3.6400      2.00000
    288       3.9676      2.00000
    289       5.9919      0.00000
    290       6.0105      0.00000
```

The valence top lies at (0.5, 0, 0) and the conduction bottom at Γ, so the gap is 5.9918 − 4.2093 = 1.782 eV. Among these points the least direct gap is 1.815 eV, at (0.5, 0, 0). At the same settings the hybrid thus changes the gap by +0.860 eV. Those settings, with no rVV10, a lower cutoff and fewer points, take the gap from r²SCAN+rVV10's 0.995 to 0.922 eV, which no error bar here covers. Against the gap of the spectrum's own bands, HSE06's lies 1.7825 − 0.9950 = 0.7875 eV higher. Moving all their empty levels up by that puts their least direct gap at 1.015 + 0.787 = 1.80 eV.

For an error bar both were run again on a 1×1×1 mesh. First r²SCAN, then HSE06:

```
 k-point     2 :       0.0000    0.3333    0.0000
  band No.  band energies     occupation
    287       4.2199      2.00000
    288       4.3498      2.00000
    289       5.4277      0.00000
    290       5.4471      0.00000
 k-point     3 :       0.0000    0.0000    0.5000
  band No.  band energies     occupation
    287       3.9999      2.00000
    288       4.1959      2.00000
    289       5.4095      0.00000
    290       5.4276      0.00000
```

```
 k-point     2 :       0.0000    0.3333    0.0000
  band No.  band energies     occupation
    287       3.9989      2.00000
    288       4.1501      1.97663
    289       6.0736      0.00000
    290       6.0873      0.00000
 k-point     1 :       0.0000    0.0000    0.0000
  band No.  band energies     occupation
    287       3.6242      2.00000
    288       3.9563      2.00000
    289       6.0486      0.00000
    290       6.0633      0.00000
```

Here the gaps are 5.4095 − 4.3498 = 1.060 eV and 6.0486 − 4.1501 = 1.899 eV, so the hybrid's change is +0.839 eV. HSE06's gaps on the two meshes differ by |1.7825 − 1.8985| = 0.1160 eV.

Heavy atoms' orbitals make up part of the band edges, so r²SCAN was also run with spinors and spin–orbit coupling, self-consistently on a 2×2×1 mesh with the band edges' own points added. These are the edges without the coupling, and then with it, where each level holds one electron.

```
 k-point     3 :       0.0000    0.5000    0.0000
  band No.  band energies     occupation
    287       4.2476      2.00000
    288       4.4155      2.00000
    289       5.3770      0.00000
    290       5.3973      0.00000
 k-point     6 :       0.0000    0.0000    0.5000
  band No.  band energies     occupation
    287       3.9874      2.00000
    288       4.1859      2.00000
    289       5.3488      0.00000
    290       5.3648      0.00000
```

```
 k-point     3 :       0.0000    0.5000    0.0000
  band No.  band energies     occupation
    573       4.2395      1.00000
    574       4.2395      1.00000
    575       4.4055      1.00000
    576       4.4055      1.00000
    577       5.2429      0.00000
    578       5.2429      0.00000
    579       5.2706      0.00000
    580       5.2707      0.00000
 k-point     1 :       0.0000    0.0000    0.0000
  band No.  band energies     occupation
    573       3.9703      1.00000
    574       3.9703      1.00000
    575       4.1800      1.00000
    576       4.1800      1.00000
    577       5.2265      0.00000
    578       5.2265      0.00000
    579       5.2500      0.00000
    580       5.2500      0.00000
```

The gap goes from 5.3488 − 4.4155 = 0.933 eV to 5.2265 − 4.4055 = 0.821 eV, a change of -0.112 eV. Added to HSE06's gap, that gives 1.67 eV. The spectrum below leaves the coupling out.

#### Which transitions are allowed

A transition's oscillator strength along an axis is f = ΔE |r|² / (ħ²/2m), with r the dipole between its two states, read from VASP's file WAVEDER. It is added up over degenerate levels, for one spin. ħ²/2m is 3.810 eV Å². Here and below, physical constants are CODATA's. V1 is the highest filled band and C1 the lowest empty one. Here a transition counts as allowed if f reaches 0.05 along some axis, as forbidden if it stays under 0.001, and as weak in between. These are the lowest at the points of the further run, among those from at most the 11 highest filled bands to at most the 7 lowest empty ones, with r²SCAN+rVV10's own energies.

At (0, 0.333, 0):

| ΔE (eV) | From | To | r² along x, y, z (Å²) | f along x | f along y | f along z | Kind |
| --- | --- | --- | --- | --- | --- | --- | --- |
| 1.015 | V1 (O p 48% and Tl s 38%) | C1 (Ce f 98%) | 0.0006, 0.0014, 0.0034 | 0.0001 | 0.0004 | 0.0009 | forbidden |
| 1.033 | V1 (O p 48% and Tl s 38%) | C2 (Ce f 98%) | 0.0004, 0.0039, 0.0015 | 0.0001 | 0.0011 | 0.0004 | weak |
| 1.055 | V1 (O p 48% and Tl s 38%) | C3 (Ce f 99%) | 0.0001, 0.0003, 0.0019 | 0.0000 | 0.0001 | 0.0005 | forbidden |
| 1.068 | V1 (O p 48% and Tl s 38%) | C4 (Ce f 98%) | 0.0016, 0.0026, 0.0041 | 0.0004 | 0.0007 | 0.0011 | weak |
| 1.088 | V1 (O p 48% and Tl s 38%) | C5 (Ce f 98%) | 0.0008, 0.0017, 0.0026 | 0.0002 | 0.0005 | 0.0007 | forbidden |
| 1.097 | V1 (O p 48% and Tl s 38%) | C6 (Ce f 99%) | 0.0007, 0.0016, 0.0002 | 0.0002 | 0.0005 | 0.0001 | forbidden |
| 1.110 | V1 (O p 48% and Tl s 38%) | C7 (Ce f 98%) | 0.0000, 0.0006, 0.0018 | 0.0000 | 0.0002 | 0.0005 | forbidden |
| 1.146 | V2 (O p 47% and Tl s 36%) | C1 (Ce f 98%) | 0.0004, 0.0039, 0.0029 | 0.0001 | 0.0012 | 0.0009 | weak |
| 1.164 | V2 (O p 47% and Tl s 36%) | C2 (Ce f 98%) | 0.0005, 0.0006, 0.0008 | 0.0002 | 0.0002 | 0.0002 | forbidden |
| 1.186 | V2 (O p 47% and Tl s 36%) | C3 (Ce f 99%) | 0.0009, 0.0006, 0.0058 | 0.0003 | 0.0002 | 0.0018 | weak |
| 1.199 | V2 (O p 47% and Tl s 36%) | C4 (Ce f 98%) | 0.0011, 0.0011, 0.0063 | 0.0004 | 0.0003 | 0.0020 | weak |
| 1.218 | V2 (O p 47% and Tl s 36%) | C5 (Ce f 98%) | 0.0001, 0.0005, 0.0008 | 0.0000 | 0.0002 | 0.0003 | forbidden |

At (0, 0, 0.5):

| ΔE (eV) | From | To | r² along x, y, z (Å²) | f along x | f along y | f along z | Kind |
| --- | --- | --- | --- | --- | --- | --- | --- |
| 1.156 | V1 (O p 49% and Tl s 33%) | C1 (Ce f 98%) | 0.0006, 0.0000, 0.0040 | 0.0002 | 0.0000 | 0.0012 | weak |
| 1.172 | V1 (O p 49% and Tl s 33%) | C2 (Ce f 98%) | 0.0000, 0.0015, 0.0014 | 0.0000 | 0.0005 | 0.0004 | forbidden |
| 1.194 | V1 (O p 49% and Tl s 33%) | C3 (Ce f 98%) | 0.0005, 0.0005, 0.0073 | 0.0002 | 0.0002 | 0.0023 | weak |
| 1.204 | V1 (O p 49% and Tl s 33%) | C4 (Ce f 99%) | 0.0007, 0.0004, 0.0108 | 0.0002 | 0.0001 | 0.0034 | weak |
| 1.228 | V1 (O p 49% and Tl s 33%) | C5 (Ce f 98%) | 0.0004, 0.0012, 0.0209 | 0.0001 | 0.0004 | 0.0067 | weak |
| 1.247 | V1 (O p 49% and Tl s 33%) | C6 (Ce f 98%) | 0.0009, 0.0001, 0.0008 | 0.0003 | 0.0000 | 0.0003 | forbidden |
| 1.259 | V1 (O p 49% and Tl s 33%) | C7 (Ce f 98%) | 0.0004, 0.0001, 0.0042 | 0.0001 | 0.0000 | 0.0014 | weak |
| 1.356 | V2 (O p 58% and Tl s 23%) | C1 (Ce f 98%) | 0.0003, 0.0065, 0.0015 | 0.0001 | 0.0023 | 0.0005 | weak |
| 1.371 | V2 (O p 58% and Tl s 23%) | C2 (Ce f 98%) | 0.0000, 0.0003, 0.0023 | 0.0000 | 0.0001 | 0.0008 | forbidden |
| 1.393 | V2 (O p 58% and Tl s 23%) | C3 (Ce f 98%) | 0.0020, 0.0005, 0.0005 | 0.0007 | 0.0002 | 0.0002 | forbidden |
| 1.404 | V2 (O p 58% and Tl s 23%) | C4 (Ce f 99%) | 0.0001, 0.0014, 0.0078 | 0.0000 | 0.0005 | 0.0029 | weak |
| 1.428 | V2 (O p 58% and Tl s 23%) | C5 (Ce f 98%) | 0.0003, 0.0032, 0.0026 | 0.0001 | 0.0012 | 0.0010 | weak |

At Γ:

| ΔE (eV) | From | To | r² along x, y, z (Å²) | f along x | f along y | f along z | Kind |
| --- | --- | --- | --- | --- | --- | --- | --- |
| 1.152 | V1 (O p 49% and Tl s 33%) | C1 (Ce f 98%) | 0.0001, 0.0047, 0.0041 | 0.0000 | 0.0014 | 0.0012 | weak |
| 1.166 | V1 (O p 49% and Tl s 33%) | C2 (Ce f 98%) | 0.0000, 0.0004, 0.0045 | 0.0000 | 0.0001 | 0.0014 | weak |
| 1.189 | V1 (O p 49% and Tl s 33%) | C3 (Ce f 98%) | 0.0019, 0.0011, 0.0011 | 0.0006 | 0.0003 | 0.0003 | forbidden |
| 1.199 | V1 (O p 49% and Tl s 33%) | C4 (Ce f 99%) | 0.0004, 0.0002, 0.0019 | 0.0001 | 0.0001 | 0.0006 | forbidden |
| 1.224 | V1 (O p 49% and Tl s 33%) | C5 (Ce f 98%) | 0.0014, 0.0003, 0.0003 | 0.0004 | 0.0001 | 0.0001 | forbidden |
| 1.241 | V1 (O p 49% and Tl s 33%) | C6 (Ce f 98%) | 0.0016, 0.0001, 0.0029 | 0.0005 | 0.0000 | 0.0009 | forbidden |
| 1.254 | V1 (O p 49% and Tl s 33%) | C7 (Ce f 98%) | 0.0034, 0.0001, 0.0002 | 0.0011 | 0.0000 | 0.0001 | weak |
| 1.357 | V2 (O p 59% and Tl s 23%) | C1 (Ce f 98%) | 0.0002, 0.0011, 0.0004 | 0.0001 | 0.0004 | 0.0001 | forbidden |
| 1.372 | V2 (O p 59% and Tl s 23%) | C2 (Ce f 98%) | 0.0005, 0.0107, 0.0011 | 0.0002 | 0.0039 | 0.0004 | weak |
| 1.395 | V2 (O p 59% and Tl s 23%) | C3 (Ce f 98%) | 0.0000, 0.0000, 0.0002 | 0.0000 | 0.0000 | 0.0001 | forbidden |
| 1.405 | V2 (O p 59% and Tl s 23%) | C4 (Ce f 99%) | 0.0002, 0.0011, 0.0022 | 0.0001 | 0.0004 | 0.0008 | forbidden |
| 1.430 | V2 (O p 59% and Tl s 23%) | C5 (Ce f 98%) | 0.0000, 0.0027, 0.0000 | 0.0000 | 0.0010 | 0.0000 | weak |

The lowest transition, at (0, 0.333, 0), goes from O p 48% and Tl s 38% to Ce f 98%. It is forbidden. None of the transitions listed is allowed.

#### The spectrum

These are rows of VASP's imaginary part, every 0.1 eV and then every 0.5, on the 3×3×2 mesh, from just under the gap, before any shift.

```
  frequency dependent IMAGINARY DIELECTRIC FUNCTION (independent particle, no local field effects) density-density
     E(ev)      X         Y         Z
    0.800000    0.000019    0.000112    0.000077
    0.900000    0.001105    0.004451    0.003908
    1.000000    0.014406    0.035775    0.042562
    1.100000    0.059493    0.100074    0.152496
    1.200000    0.119167    0.158841    0.289054
    1.300000    0.173328    0.205149    0.396441
    1.400000    0.220140    0.254432    0.455458
    1.500000    0.296271    0.369295    0.550645
    1.600000    0.428075    0.615601    0.808155
    1.700000    0.605807    0.880566    1.056710
    1.800000    0.758127    1.110622    1.332109
    1.900000    0.953033    1.296792    1.649685
    2.000000    1.276903    1.461900    1.978396
    2.100000    1.667830    1.873195    2.416637
    2.200000    2.287625    2.385660    2.612402
    2.300000    3.085489    3.323712    2.849163
    2.400000    4.294622    4.259915    3.477844
    2.500000    5.445077    5.036333    4.315165
    2.600000    6.039619    5.993285    4.958038
    2.700000    6.928876    7.382002    5.366038
    2.800000    6.911053    8.188812    5.708566
    2.900000    6.758310    9.096264    5.857841
    3.000000    7.097508    8.727639    5.892250
    3.100000    6.819831    7.365053    5.753886
    3.200000    6.977244    6.598328    5.201007
    3.300000    6.215087    5.995438    4.641237
    3.400000    5.385939    6.055118    4.451371
    3.500000    5.666094    6.861601    4.490839
    3.600000    6.208613    6.624061    4.681195
    3.700000    6.590560    5.932939    4.980947
    3.800000    6.373991    5.597180    5.350663
    3.900000    5.389133    5.230982    5.136349
    4.000000    4.817513    5.065461    4.652973
    4.100000    4.698066    5.569723    4.863916
    4.200000    4.642166    5.860373    5.097383
    4.300000    4.613897    5.350187    4.946194
    4.400000    4.732793    5.007560    4.778479
    4.500000    4.508871    4.653230    4.831963
    4.600000    4.310372    4.513315    4.816471
    4.700000    4.484686    4.830505    5.143183
    4.800000    4.860171    5.015252    5.067737
    4.900000    5.083704    4.911967    5.141133
    5.000000    4.730939    4.809162    5.369148
    5.100000    4.592280    4.466414    5.480665
    5.200000    4.454724    4.171979    5.202974
    5.300000    4.267631    3.961159    4.662478
    5.400000    4.145324    3.800324    4.496668
    5.500000    3.971440    3.657976    4.526362
    5.600000    3.708155    3.428714    4.749392
    5.700000    3.474084    3.427869    4.684721
    5.800000    3.418961    3.518872    4.467904
    5.900000    3.295777    3.492943    4.226641
    6.000000    3.014132    3.266971    3.882715
    6.100000    2.794664    2.868764    3.445812
    6.200000    2.682704    2.557264    3.128840
    6.300000    2.701543    2.378859    3.085729
    6.400000    2.767423    2.312464    3.047538
    6.500000    2.590699    2.338242    2.806576
    6.600000    2.450299    2.367395    2.656378
    6.700000    2.473398    2.473569    2.632422
    6.800000    2.560389    2.621437    2.688024
    6.900000    2.724535    2.676378    2.692527
    7.000000    2.881413    2.730888    2.665683
    7.100000    2.897193    2.827422    2.708443
    7.200000    2.852921    2.905015    2.768093
    7.300000    2.999676    2.970467    2.867779
    7.400000    3.138006    3.043661    2.949118
    7.500000    3.174889    3.120361    2.920339
    7.600000    3.185859    3.104253    2.913492
    7.700000    3.303935    3.173446    2.908130
    7.800000    3.315910    3.318357    2.981753
    7.900000    3.192752    3.436412    3.022516
    8.000000    3.125323    3.507718    3.032104
    8.100000    3.244983    3.409087    3.126177
    8.200000    3.215265    3.229687    3.174172
    8.300000    3.292052    3.300550    3.258120
    8.400000    3.388676    3.389852    3.410458
    8.500000    3.443636    3.410645    3.514535
    8.600000    3.465725    3.362018    3.421440
    8.700000    3.429203    3.341894    3.344536
    8.800000    3.508298    3.417201    3.383903
    8.900000    3.624358    3.430346    3.495301
    9.000000    3.800644    3.458378    3.526338
    9.100000    3.822454    3.472414    3.449677
    9.200000    3.755460    3.551313    3.441094
    9.300000    3.725648    3.674810    3.516199
    9.400000    3.642692    3.652134    3.580430
    9.500000    3.617121    3.667932    3.722794
    9.600000    3.767212    3.789461    3.791267
    9.700000    3.788997    3.872072    3.781137
    9.800000    3.755348    3.890741    3.767536
    9.900000    3.783466    3.910737    3.781802
   10.000000    3.880781    4.021461    3.800137
   10.100000    3.818925    3.971374    3.833979
   10.200000    3.747517    3.869972    3.825040
   10.300000    3.797167    3.861315    3.805849
   10.400000    3.771140    3.763136    3.723116
   10.500000    3.759175    3.603257    3.618780
   10.600000    3.727929    3.472790    3.515022
   10.700000    3.651066    3.493137    3.331631
   10.800000    3.476855    3.367099    3.266244
   10.900000    3.432218    3.216244    3.217911
   11.000000    3.387034    3.192253    3.082728
   11.500000    2.874512    2.952393    3.000269
   12.000000    2.818671    2.728652    2.795281
   12.500000    2.417948    2.330606    2.555226
   13.000000    2.006183    2.013173    2.074495
   13.500000    1.664993    1.668796    1.587266
   14.000000    1.306240    1.285700    1.265109
   14.500000    1.135656    1.165157    1.106673
   15.000000    1.158826    1.149124    1.084086
   15.500000    1.058695    0.970006    0.994483
   16.000000    0.984814    0.967427    0.966304
   16.500000    0.948288    0.990390    0.944489
   17.000000    0.898426    0.912523    0.911058
   17.500000    0.881376    0.849662    0.887204
   18.000000    0.801758    0.786454    0.803045
```

Every transition under 30 eV was moved up by the 0.787 eV that brings the gap to HSE06's, with its dipole kept, and ε₁ was found again. That takes the mean static permittivity from 6.65 to 5.80, with principal values from 5.61 to 5.94.

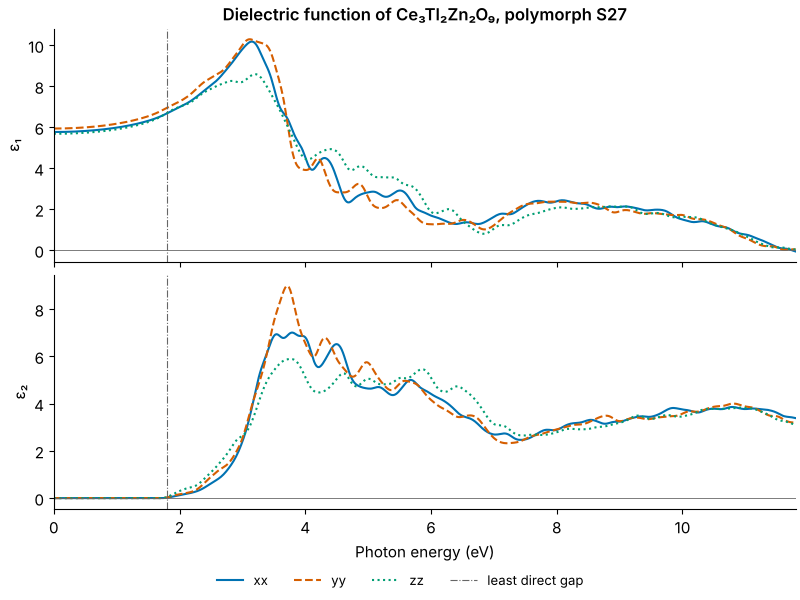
The real (top) and imaginary (bottom) diagonal parts of the dielectric tensor from independent transitions in r²SCAN+rVV10, moved up by 0.79 eV to HSE06's gap, smoothed by 0.05 eV.

The table gives the tensor that results, in the axes above, each value as a mean over 0.02 eV. The complex index is n + ik = √ε, the absorption coefficient is α = 4πk/λ, and the reflectance face on is |(√ε − 1)/(√ε + 1)|². In the table n, k and α are those of the mean of the tensor's diagonal, and R is the mean over its three principal polarisations.

| Energy (eV) | ε₁ xx | ε₁ yy | ε₁ zz | ε₁ xy | ε₁ xz | ε₁ yz | ε₂ xx | ε₂ yy | ε₂ zz | ε₂ xy | ε₂ xz | ε₂ yz | n | k | α (1/µm) | R (%) |
| --- | --- | --- | --- | --- | --- | --- | --- | --- | --- | --- | --- | --- | --- | --- | --- | --- |
| 0.0 | 5.77 | 5.94 | 5.68 | 0.03 | -0.10 | 0.00 | 0.00 | 0.00 | 0.00 | 0.00 | 0.00 | 0.00 | 2.407 | 0.000 | 0.00 | 17.1 |
| 0.5 | 5.82 | 5.99 | 5.73 | 0.03 | -0.11 | 0.00 | 0.00 | 0.00 | 0.00 | 0.00 | 0.00 | 0.00 | 2.418 | 0.000 | 0.00 | 17.2 |
| 0.9 | 5.94 | 6.12 | 5.85 | 0.03 | -0.11 | 0.00 | 0.00 | 0.00 | 0.00 | 0.00 | 0.00 | 0.00 | 2.444 | 0.000 | 0.00 | 17.6 |
| 1.0 | 5.98 | 6.17 | 5.90 | 0.03 | -0.11 | 0.00 | 0.00 | 0.00 | 0.00 | 0.00 | 0.00 | 0.00 | 2.453 | 0.000 | 0.00 | 17.7 |
| 1.1 | 6.03 | 6.23 | 5.95 | 0.03 | -0.11 | 0.00 | 0.00 | 0.00 | 0.00 | 0.00 | 0.00 | 0.00 | 2.463 | 0.000 | 0.00 | 17.9 |
| 1.2 | 6.09 | 6.29 | 6.01 | 0.03 | -0.11 | 0.00 | 0.00 | 0.00 | 0.00 | 0.00 | 0.00 | 0.00 | 2.476 | 0.000 | 0.00 | 18.0 |
| 1.3 | 6.15 | 6.36 | 6.08 | 0.04 | -0.12 | 0.00 | 0.00 | 0.00 | 0.00 | 0.00 | 0.00 | 0.00 | 2.489 | 0.000 | 0.00 | 18.2 |
| 1.4 | 6.23 | 6.44 | 6.16 | 0.04 | -0.12 | 0.01 | 0.00 | 0.00 | 0.00 | 0.00 | 0.00 | 0.00 | 2.505 | 0.000 | 0.00 | 18.4 |
| 1.5 | 6.31 | 6.53 | 6.25 | 0.04 | -0.12 | 0.01 | 0.00 | 0.00 | 0.00 | 0.00 | 0.00 | 0.00 | 2.523 | 0.000 | 0.00 | 18.7 |
| 1.6 | 6.41 | 6.65 | 6.36 | 0.04 | -0.12 | 0.01 | 0.00 | 0.00 | 0.00 | 0.00 | 0.00 | 0.00 | 2.544 | 0.000 | 0.00 | 19.0 |
| 1.7 | 6.53 | 6.79 | 6.51 | 0.04 | -0.13 | 0.01 | 0.00 | 0.00 | 0.00 | 0.00 | 0.00 | 0.00 | 2.571 | 0.000 | 0.00 | 19.3 |
| 1.8 | 6.68 | 6.95 | 6.70 | 0.04 | -0.13 | 0.02 | 0.00 | 0.00 | 0.00 | 0.00 | 0.00 | 0.00 | 2.603 | 0.000 | 0.00 | 19.8 |
| 1.9 | 6.83 | 7.10 | 6.88 | 0.05 | -0.13 | 0.03 | 0.07 | 0.11 | 0.17 | -0.01 | 0.01 | 0.01 | 2.634 | 0.022 | 0.42 | 20.2 |
| 2.0 | 6.98 | 7.25 | 7.00 | 0.07 | -0.14 | 0.02 | 0.13 | 0.16 | 0.31 | 0.00 | 0.02 | 0.02 | 2.660 | 0.037 | 0.76 | 20.6 |
| 2.1 | 7.13 | 7.43 | 7.10 | 0.07 | -0.17 | 0.03 | 0.18 | 0.21 | 0.41 | 0.01 | 0.02 | 0.02 | 2.688 | 0.049 | 1.05 | 21.0 |
| 2.2 | 7.32 | 7.67 | 7.25 | 0.08 | -0.18 | 0.03 | 0.23 | 0.27 | 0.46 | 0.01 | -0.01 | 0.04 | 2.723 | 0.059 | 1.31 | 21.4 |
| 2.3 | 7.55 | 7.97 | 7.51 | 0.10 | -0.17 | 0.02 | 0.31 | 0.40 | 0.57 | 0.02 | -0.02 | 0.04 | 2.772 | 0.077 | 1.79 | 22.1 |
| 2.4 | 7.81 | 8.24 | 7.73 | 0.09 | -0.17 | 0.03 | 0.45 | 0.66 | 0.84 | 0.05 | -0.03 | 0.05 | 2.818 | 0.115 | 2.79 | 22.7 |
| 2.5 | 8.04 | 8.41 | 7.87 | 0.07 | -0.14 | 0.03 | 0.62 | 0.90 | 1.09 | 0.05 | -0.06 | 0.07 | 2.851 | 0.153 | 3.87 | 23.2 |
| 2.6 | 8.30 | 8.59 | 8.03 | 0.09 | -0.08 | 0.01 | 0.78 | 1.14 | 1.37 | 0.04 | -0.01 | 0.11 | 2.888 | 0.190 | 5.00 | 23.8 |
| 2.7 | 8.64 | 8.77 | 8.14 | 0.11 | -0.09 | -0.05 | 0.99 | 1.31 | 1.68 | 0.07 | 0.09 | 0.11 | 2.927 | 0.226 | 6.19 | 24.4 |
| 2.8 | 9.01 | 9.16 | 8.28 | 0.10 | -0.23 | -0.04 | 1.32 | 1.51 | 2.04 | 0.10 | 0.16 | 0.06 | 2.982 | 0.272 | 7.72 | 25.1 |
| 2.9 | 9.41 | 9.56 | 8.22 | 0.08 | -0.31 | -0.01 | 1.73 | 1.94 | 2.47 | 0.10 | 0.08 | 0.14 | 3.030 | 0.338 | 9.94 | 25.9 |
| 3.0 | 9.82 | 10.02 | 8.17 | 0.14 | -0.32 | -0.13 | 2.37 | 2.46 | 2.63 | 0.10 | 0.10 | 0.18 | 3.082 | 0.403 | 12.26 | 26.7 |
| 3.1 | 10.16 | 10.36 | 8.44 | 0.14 | -0.47 | -0.21 | 3.21 | 3.45 | 2.91 | 0.21 | 0.14 | 0.09 | 3.148 | 0.507 | 15.92 | 27.8 |
| 3.2 | 10.20 | 10.20 | 8.64 | 0.10 | -0.68 | -0.19 | 4.45 | 4.36 | 3.58 | 0.31 | -0.02 | 0.03 | 3.179 | 0.649 | 21.05 | 28.8 |
| 3.3 | 9.54 | 10.11 | 8.45 | -0.07 | -0.66 | -0.23 | 5.54 | 5.14 | 4.41 | 0.42 | -0.32 | 0.06 | 3.162 | 0.796 | 26.61 | 29.5 |
| 3.4 | 8.92 | 10.03 | 7.94 | -0.31 | -0.50 | -0.35 | 6.17 | 6.19 | 5.03 | 0.36 | -0.37 | -0.13 | 3.133 | 0.925 | 31.87 | 30.1 |
| 3.5 | 7.98 | 9.26 | 7.38 | -0.49 | -0.56 | -0.10 | 7.00 | 7.56 | 5.41 | -0.03 | -0.44 | -0.25 | 3.064 | 1.086 | 38.53 | 30.6 |
| 3.6 | 6.82 | 8.15 | 6.82 | 0.01 | -0.51 | -0.18 | 6.82 | 8.28 | 5.73 | -0.18 | -0.68 | -0.10 | 2.942 | 1.180 | 43.05 | 30.3 |
| 3.7 | 6.60 | 6.62 | 6.16 | -0.08 | -0.19 | -0.12 | 6.79 | 9.20 | 5.88 | 0.20 | -0.89 | -0.39 | 2.846 | 1.281 | 48.03 | 30.5 |
| 3.8 | 5.79 | 4.53 | 5.53 | -0.25 | 0.15 | 0.18 | 7.10 | 8.48 | 5.91 | 0.01 | -0.61 | -0.22 | 2.663 | 1.345 | 51.80 | 30.1 |
| 3.9 | 5.23 | 3.97 | 4.82 | -0.11 | 0.00 | 0.01 | 6.79 | 7.22 | 5.69 | -0.10 | -0.44 | -0.06 | 2.523 | 1.301 | 51.44 | 28.5 |
| 4.0 | 4.58 | 3.91 | 4.40 | 0.03 | -0.02 | -0.01 | 6.96 | 6.56 | 5.12 | 0.13 | -0.44 | -0.23 | 2.434 | 1.276 | 51.73 | 27.4 |
| 4.1 | 3.74 | 3.99 | 4.47 | -0.42 | -0.12 | 0.20 | 6.07 | 5.90 | 4.58 | 0.22 | -0.49 | -0.24 | 2.336 | 1.181 | 49.08 | 25.5 |
| 4.2 | 4.26 | 4.69 | 4.73 | -0.51 | -0.05 | 0.25 | 5.42 | 6.20 | 4.45 | -0.30 | -0.74 | -0.05 | 2.407 | 1.112 | 47.34 | 25.0 |
| 4.3 | 4.56 | 3.93 | 4.87 | -0.08 | 0.30 | 0.16 | 5.77 | 6.93 | 4.52 | -0.54 | -0.80 | 0.05 | 2.420 | 1.185 | 51.64 | 26.2 |
| 4.4 | 4.34 | 3.04 | 4.96 | 0.20 | 0.53 | 0.14 | 6.29 | 6.53 | 4.71 | -0.27 | -0.49 | 0.01 | 2.372 | 1.231 | 54.92 | 26.8 |
| 4.5 | 3.53 | 2.79 | 4.86 | 0.15 | 0.37 | 0.18 | 6.60 | 5.84 | 5.04 | -0.09 | -0.29 | 0.14 | 2.307 | 1.263 | 57.59 | 26.7 |
| 4.6 | 2.57 | 2.83 | 4.42 | 0.05 | 0.36 | -0.03 | 6.24 | 5.55 | 5.37 | -0.05 | -0.35 | 0.25 | 2.221 | 1.288 | 60.05 | 26.5 |
| 4.7 | 2.24 | 2.86 | 3.82 | 0.01 | 0.42 | -0.21 | 5.23 | 5.17 | 5.04 | -0.11 | -0.27 | 0.08 | 2.112 | 1.218 | 58.03 | 24.6 |
| 4.8 | 2.61 | 3.22 | 4.01 | 0.05 | 0.40 | -0.16 | 4.80 | 5.12 | 4.65 | -0.16 | -0.17 | -0.15 | 2.138 | 1.137 | 55.31 | 23.4 |
| 4.9 | 2.75 | 3.25 | 4.16 | 0.13 | 0.36 | -0.01 | 4.68 | 5.60 | 4.88 | -0.19 | -0.19 | -0.20 | 2.176 | 1.161 | 57.67 | 24.0 |
| 5.0 | 2.82 | 2.54 | 3.85 | 0.29 | 0.43 | 0.26 | 4.63 | 5.83 | 5.10 | -0.14 | -0.07 | -0.22 | 2.133 | 1.217 | 61.65 | 24.7 |
| 5.1 | 2.90 | 2.10 | 3.56 | 0.26 | 0.30 | 0.31 | 4.66 | 5.32 | 4.93 | 0.13 | 0.03 | 0.25 | 2.071 | 1.200 | 62.05 | 24.0 |
| 5.2 | 2.68 | 2.04 | 3.57 | 0.04 | 0.13 | -0.07 | 4.72 | 4.95 | 4.78 | 0.04 | -0.08 | 0.29 | 2.040 | 1.181 | 62.25 | 23.5 |
| 5.3 | 2.57 | 2.12 | 3.53 | 0.20 | 0.30 | -0.20 | 4.47 | 4.62 | 4.83 | -0.03 | -0.30 | 0.14 | 2.016 | 1.151 | 61.84 | 22.8 |
| 5.4 | 2.77 | 2.41 | 3.59 | 0.24 | 0.53 | -0.24 | 4.31 | 4.54 | 4.87 | 0.11 | -0.16 | -0.06 | 2.043 | 1.119 | 61.25 | 22.5 |
| 5.5 | 2.96 | 2.47 | 3.37 | 0.17 | 0.59 | -0.11 | 4.53 | 4.88 | 5.14 | 0.24 | 0.07 | -0.14 | 2.074 | 1.170 | 65.20 | 23.4 |
| 5.6 | 2.81 | 2.07 | 3.16 | 0.00 | 0.44 | -0.10 | 4.90 | 4.99 | 5.03 | 0.24 | 0.28 | -0.21 | 2.041 | 1.218 | 69.14 | 24.0 |
| 5.7 | 2.28 | 1.84 | 3.15 | -0.07 | 0.35 | 0.12 | 5.06 | 4.90 | 5.17 | 0.12 | 0.31 | -0.27 | 2.002 | 1.260 | 72.78 | 24.6 |
| 5.8 | 1.92 | 1.49 | 2.86 | 0.06 | 0.17 | 0.23 | 4.72 | 4.79 | 5.43 | 0.06 | 0.46 | -0.07 | 1.935 | 1.286 | 75.61 | 24.7 |
| 5.9 | 1.84 | 1.27 | 2.32 | -0.01 | -0.11 | 0.12 | 4.57 | 4.42 | 5.48 | 0.21 | 0.31 | 0.05 | 1.867 | 1.292 | 77.29 | 24.5 |
| 6.0 | 1.67 | 1.27 | 1.81 | -0.06 | -0.10 | 0.10 | 4.41 | 4.15 | 5.11 | 0.07 | 0.09 | 0.02 | 1.790 | 1.273 | 77.41 | 23.9 |
| 6.1 | 1.60 | 1.26 | 1.80 | 0.02 | 0.01 | 0.07 | 4.26 | 3.93 | 4.63 | 0.12 | -0.03 | 0.08 | 1.746 | 1.223 | 75.63 | 22.7 |
| 6.2 | 1.46 | 1.31 | 1.93 | -0.04 | 0.13 | 0.02 | 4.13 | 3.78 | 4.47 | 0.17 | 0.06 | 0.06 | 1.730 | 1.193 | 75.00 | 22.1 |
| 6.3 | 1.34 | 1.27 | 2.05 | -0.13 | 0.07 | 0.02 | 3.94 | 3.63 | 4.56 | 0.15 | 0.12 | 0.02 | 1.715 | 1.179 | 75.28 | 21.8 |
| 6.4 | 1.25 | 1.36 | 1.80 | -0.14 | 0.05 | 0.04 | 3.68 | 3.43 | 4.77 | 0.08 | 0.13 | 0.08 | 1.688 | 1.173 | 76.10 | 21.4 |
| 6.5 | 1.35 | 1.50 | 1.41 | -0.14 | -0.01 | -0.06 | 3.46 | 3.43 | 4.64 | 0.05 | 0.15 | 0.07 | 1.661 | 1.157 | 76.24 | 21.0 |
| 6.6 | 1.37 | 1.44 | 1.19 | -0.15 | -0.12 | -0.05 | 3.40 | 3.51 | 4.44 | 0.03 | 0.10 | 0.02 | 1.635 | 1.158 | 77.47 | 21.0 |
| 6.7 | 1.28 | 1.24 | 0.95 | -0.18 | -0.08 | -0.09 | 3.26 | 3.48 | 4.18 | -0.06 | -0.09 | -0.01 | 1.578 | 1.154 | 78.36 | 20.8 |
| 6.8 | 1.28 | 1.01 | 0.80 | -0.06 | 0.09 | -0.04 | 2.98 | 3.22 | 3.83 | -0.14 | -0.05 | -0.12 | 1.505 | 1.112 | 76.61 | 19.8 |
| 6.9 | 1.44 | 1.02 | 0.82 | 0.03 | 0.06 | 0.07 | 2.78 | 2.83 | 3.39 | -0.04 | 0.04 | -0.07 | 1.464 | 1.025 | 71.68 | 17.8 |
| 7.0 | 1.63 | 1.20 | 1.06 | -0.01 | 0.04 | 0.07 | 2.68 | 2.53 | 3.10 | 0.00 | 0.03 | -0.03 | 1.476 | 0.938 | 66.54 | 15.9 |
| 7.1 | 1.79 | 1.47 | 1.26 | 0.00 | 0.04 | 0.11 | 2.71 | 2.36 | 3.09 | 0.00 | 0.07 | 0.00 | 1.519 | 0.896 | 64.46 | 15.0 |
| 7.2 | 1.77 | 1.73 | 1.20 | -0.01 | -0.02 | 0.07 | 2.76 | 2.31 | 3.02 | 0.02 | 0.07 | 0.11 | 1.530 | 0.882 | 64.34 | 14.8 |
| 7.3 | 1.75 | 1.91 | 1.27 | -0.01 | -0.04 | -0.03 | 2.56 | 2.34 | 2.77 | 0.03 | 0.01 | 0.09 | 1.530 | 0.836 | 61.84 | 14.0 |
| 7.4 | 1.99 | 2.10 | 1.49 | -0.04 | -0.02 | -0.04 | 2.45 | 2.37 | 2.65 | 0.05 | -0.02 | 0.03 | 1.576 | 0.791 | 59.33 | 13.3 |
| 7.5 | 2.17 | 2.24 | 1.66 | -0.07 | 0.00 | -0.02 | 2.47 | 2.50 | 2.64 | 0.02 | -0.03 | 0.01 | 1.624 | 0.782 | 59.43 | 13.5 |
| 7.6 | 2.35 | 2.28 | 1.76 | -0.06 | 0.03 | -0.02 | 2.58 | 2.63 | 2.70 | -0.01 | -0.03 | 0.03 | 1.661 | 0.793 | 61.12 | 13.9 |
| 7.7 | 2.42 | 2.29 | 1.81 | -0.05 | 0.04 | -0.04 | 2.75 | 2.67 | 2.68 | -0.03 | -0.03 | 0.02 | 1.679 | 0.804 | 62.74 | 14.2 |
| 7.8 | 2.38 | 2.36 | 1.91 | 0.00 | 0.08 | -0.05 | 2.90 | 2.75 | 2.67 | -0.03 | -0.03 | 0.01 | 1.698 | 0.816 | 64.51 | 14.5 |
| 7.9 | 2.30 | 2.37 | 2.01 | 0.01 | 0.12 | -0.07 | 2.89 | 2.84 | 2.71 | 0.04 | 0.05 | -0.03 | 1.704 | 0.825 | 66.08 | 14.7 |
| 8.0 | 2.39 | 2.37 | 2.08 | -0.05 | 0.05 | -0.05 | 2.86 | 2.91 | 2.78 | 0.07 | 0.14 | -0.07 | 1.722 | 0.828 | 67.14 | 14.9 |
| 8.1 | 2.46 | 2.37 | 2.10 | -0.12 | -0.06 | -0.01 | 3.02 | 2.98 | 2.89 | 0.04 | 0.09 | -0.12 | 1.741 | 0.851 | 69.86 | 15.5 |
| 8.2 | 2.38 | 2.36 | 2.03 | -0.11 | -0.07 | 0.09 | 3.15 | 3.06 | 2.95 | -0.05 | 0.03 | -0.10 | 1.739 | 0.877 | 72.89 | 15.9 |
| 8.3 | 2.29 | 2.29 | 2.01 | -0.04 | -0.09 | 0.11 | 3.18 | 3.12 | 2.91 | -0.05 | -0.03 | -0.02 | 1.729 | 0.888 | 74.70 | 16.0 |
| 8.4 | 2.28 | 2.29 | 2.04 | -0.05 | 0.01 | 0.09 | 3.20 | 3.11 | 2.91 | -0.03 | -0.10 | 0.04 | 1.730 | 0.889 | 75.66 | 16.0 |
| 8.5 | 2.22 | 2.33 | 2.08 | -0.06 | 0.07 | 0.05 | 3.32 | 3.20 | 2.92 | -0.05 | -0.01 | 0.06 | 1.740 | 0.903 | 77.84 | 16.4 |
| 8.6 | 2.05 | 2.30 | 2.12 | -0.03 | 0.01 | 0.02 | 3.30 | 3.33 | 2.99 | -0.10 | 0.05 | 0.06 | 1.735 | 0.924 | 80.58 | 16.7 |
| 8.7 | 2.01 | 2.19 | 2.08 | 0.05 | -0.06 | -0.01 | 3.18 | 3.45 | 3.02 | -0.08 | 0.02 | 0.06 | 1.721 | 0.933 | 82.31 | 16.8 |
| 8.8 | 2.12 | 2.00 | 2.14 | 0.04 | -0.05 | -0.03 | 3.13 | 3.51 | 3.05 | 0.01 | -0.08 | 0.02 | 1.723 | 0.938 | 83.65 | 16.9 |
| 8.9 | 2.12 | 1.81 | 2.13 | -0.01 | 0.03 | -0.01 | 3.25 | 3.38 | 3.13 | 0.01 | -0.11 | 0.00 | 1.709 | 0.951 | 85.83 | 17.1 |
| 9.0 | 2.10 | 1.91 | 2.12 | -0.03 | 0.09 | 0.01 | 3.21 | 3.22 | 3.18 | 0.01 | -0.06 | 0.01 | 1.710 | 0.938 | 85.55 | 16.8 |
| 9.1 | 2.15 | 1.98 | 2.14 | -0.05 | 0.07 | 0.00 | 3.31 | 3.32 | 3.27 | -0.02 | -0.01 | 0.04 | 1.731 | 0.953 | 87.87 | 17.2 |
| 9.2 | 2.09 | 1.91 | 2.09 | -0.02 | 0.07 | -0.03 | 3.39 | 3.40 | 3.43 | -0.05 | -0.03 | 0.01 | 1.732 | 0.984 | 91.74 | 17.8 |
| 9.3 | 2.03 | 1.82 | 1.89 | 0.02 | 0.08 | 0.00 | 3.46 | 3.41 | 3.52 | -0.03 | 0.00 | 0.00 | 1.713 | 1.011 | 95.29 | 18.3 |
| 9.4 | 1.93 | 1.76 | 1.75 | 0.01 | 0.07 | 0.00 | 3.46 | 3.34 | 3.40 | 0.00 | 0.01 | 0.03 | 1.683 | 1.011 | 96.28 | 18.1 |
| 9.5 | 1.96 | 1.83 | 1.79 | -0.02 | 0.07 | -0.03 | 3.43 | 3.35 | 3.34 | 0.02 | -0.01 | 0.03 | 1.689 | 0.997 | 96.02 | 17.9 |
| 9.6 | 1.98 | 1.79 | 1.83 | -0.07 | 0.12 | -0.05 | 3.52 | 3.42 | 3.40 | 0.00 | 0.00 | -0.01 | 1.701 | 1.013 | 98.55 | 18.3 |
| 9.7 | 1.97 | 1.76 | 1.76 | -0.06 | 0.15 | 0.00 | 3.65 | 3.44 | 3.51 | -0.09 | 0.07 | -0.03 | 1.704 | 1.037 | 101.91 | 18.7 |
| 9.8 | 1.81 | 1.72 | 1.63 | 0.06 | 0.11 | 0.00 | 3.82 | 3.47 | 3.52 | -0.08 | 0.16 | 0.00 | 1.690 | 1.065 | 105.77 | 19.2 |
| 9.9 | 1.59 | 1.71 | 1.59 | 0.04 | 0.01 | 0.00 | 3.81 | 3.47 | 3.44 | 0.03 | 0.15 | -0.01 | 1.667 | 1.072 | 107.56 | 19.3 |
| 10.0 | 1.50 | 1.74 | 1.64 | -0.04 | -0.01 | -0.01 | 3.75 | 3.57 | 3.45 | 0.03 | 0.12 | 0.00 | 1.668 | 1.076 | 109.06 | 19.4 |
| 10.1 | 1.41 | 1.60 | 1.62 | -0.06 | -0.05 | 0.01 | 3.72 | 3.69 | 3.52 | -0.02 | 0.12 | 0.00 | 1.658 | 1.099 | 112.46 | 19.8 |
| 10.2 | 1.35 | 1.51 | 1.62 | -0.06 | -0.07 | -0.03 | 3.62 | 3.65 | 3.60 | -0.07 | 0.03 | 0.01 | 1.644 | 1.101 | 113.84 | 19.9 |
| 10.3 | 1.44 | 1.52 | 1.52 | 0.00 | 0.03 | -0.02 | 3.64 | 3.68 | 3.74 | -0.11 | 0.02 | -0.02 | 1.654 | 1.114 | 116.31 | 20.1 |
| 10.4 | 1.36 | 1.46 | 1.36 | 0.08 | 0.04 | -0.03 | 3.77 | 3.80 | 3.79 | -0.08 | 0.11 | -0.02 | 1.647 | 1.149 | 121.11 | 20.9 |
| 10.5 | 1.23 | 1.33 | 1.24 | 0.08 | -0.04 | 0.00 | 3.79 | 3.87 | 3.77 | 0.02 | 0.14 | -0.05 | 1.625 | 1.173 | 124.84 | 21.4 |
| 10.6 | 1.14 | 1.19 | 1.16 | -0.02 | -0.08 | 0.04 | 3.75 | 3.89 | 3.78 | 0.04 | 0.09 | -0.03 | 1.603 | 1.187 | 127.54 | 21.7 |
| 10.7 | 1.13 | 1.12 | 1.06 | -0.05 | -0.07 | 0.03 | 3.81 | 3.93 | 3.78 | -0.07 | 0.06 | 0.02 | 1.597 | 1.202 | 130.36 | 22.0 |
| 10.8 | 0.95 | 0.92 | 0.97 | 0.07 | -0.06 | -0.01 | 3.88 | 4.02 | 3.80 | -0.08 | 0.06 | 0.02 | 1.576 | 1.238 | 135.52 | 22.8 |
| 10.9 | 0.81 | 0.70 | 0.85 | 0.06 | -0.08 | -0.02 | 3.80 | 3.96 | 3.84 | 0.00 | 0.08 | 0.00 | 1.539 | 1.257 | 138.84 | 23.3 |
| 11.0 | 0.77 | 0.59 | 0.70 | 0.03 | -0.12 | -0.02 | 3.75 | 3.87 | 3.82 | -0.01 | 0.03 | -0.03 | 1.510 | 1.262 | 140.75 | 23.5 |
| 11.1 | 0.69 | 0.47 | 0.56 | 0.04 | -0.07 | 0.02 | 3.80 | 3.85 | 3.80 | 0.01 | -0.02 | -0.05 | 1.489 | 1.283 | 144.39 | 24.1 |
| 11.2 | 0.55 | 0.28 | 0.37 | 0.00 | -0.01 | 0.06 | 3.77 | 3.74 | 3.72 | 0.01 | 0.05 | -0.02 | 1.444 | 1.297 | 147.21 | 24.6 |
| 11.3 | 0.44 | 0.19 | 0.27 | 0.01 | -0.06 | 0.05 | 3.76 | 3.59 | 3.61 | -0.04 | 0.10 | 0.03 | 1.409 | 1.298 | 148.61 | 24.7 |
| 11.4 | 0.29 | 0.20 | 0.14 | 0.05 | -0.14 | 0.03 | 3.71 | 3.46 | 3.48 | -0.03 | 0.13 | 0.05 | 1.373 | 1.293 | 149.39 | 24.8 |
| 11.5 | 0.14 | 0.15 | 0.13 | 0.04 | -0.24 | -0.02 | 3.63 | 3.49 | 3.32 | 0.00 | 0.07 | 0.05 | 1.346 | 1.293 | 150.67 | 25.0 |
| 11.6 | 0.08 | 0.00 | 0.14 | 0.05 | -0.28 | -0.03 | 3.46 | 3.34 | 3.26 | -0.02 | -0.04 | 0.01 | 1.309 | 1.281 | 150.60 | 25.0 |
| 11.7 | 0.06 | 0.05 | 0.06 | 0.05 | -0.22 | -0.01 | 3.44 | 3.21 | 3.21 | 0.01 | -0.17 | 0.00 | 1.293 | 1.271 | 150.67 | 24.8 |
| 11.8 | -0.09 | 0.03 | 0.03 | 0.05 | -0.10 | -0.02 | 3.36 | 3.19 | 3.06 | 0.00 | -0.20 | 0.01 | 1.264 | 1.268 | 151.63 | 24.9 |
| 12.0 | -0.08 | 0.02 | 0.10 | 0.04 | -0.03 | 0.01 | 3.10 | 3.08 | 2.92 | 0.04 | -0.14 | 0.00 | 1.234 | 1.229 | 149.42 | 24.1 |
| 12.5 | -0.18 | -0.20 | -0.05 | 0.00 | -0.02 | 0.00 | 2.84 | 2.82 | 3.04 | 0.09 | -0.12 | -0.02 | 1.175 | 1.235 | 156.45 | 24.9 |
| 13.0 | -0.49 | -0.48 | -0.34 | -0.03 | 0.03 | 0.00 | 2.56 | 2.57 | 2.62 | 0.01 | -0.13 | -0.02 | 1.045 | 1.237 | 162.97 | 26.8 |
| 13.5 | -0.56 | -0.53 | -0.62 | 0.00 | 0.11 | -0.01 | 2.26 | 2.22 | 2.38 | 0.00 | -0.01 | 0.00 | 0.946 | 1.210 | 165.61 | 27.9 |
| 14.0 | -0.56 | -0.58 | -0.72 | -0.01 | 0.03 | 0.01 | 1.79 | 1.80 | 1.87 | -0.04 | 0.04 | 0.03 | 0.807 | 1.127 | 159.89 | 28.8 |
| 14.5 | -0.52 | -0.54 | -0.53 | 0.00 | 0.02 | 0.01 | 1.51 | 1.55 | 1.52 | -0.03 | -0.01 | 0.01 | 0.737 | 1.036 | 152.24 | 27.9 |
| 15.0 | -0.27 | -0.27 | -0.29 | -0.01 | 0.04 | 0.00 | 1.21 | 1.23 | 1.20 | -0.03 | 0.00 | 0.02 | 0.695 | 0.874 | 132.83 | 23.6 |
| 15.5 | -0.02 | -0.08 | -0.10 | 0.00 | -0.01 | -0.03 | 1.15 | 1.15 | 1.10 | -0.03 | 0.00 | -0.01 | 0.732 | 0.776 | 121.88 | 18.8 |
| 16.0 | -0.02 | -0.07 | -0.02 | 0.02 | 0.02 | 0.01 | 1.09 | 1.06 | 0.99 | 0.02 | -0.03 | -0.01 | 0.712 | 0.736 | 119.29 | 18.0 |
| 16.5 | 0.06 | 0.11 | 0.12 | 0.00 | 0.04 | 0.02 | 0.99 | 0.98 | 0.97 | 0.00 | -0.02 | -0.01 | 0.736 | 0.666 | 111.32 | 14.8 |
| 17.0 | 0.15 | 0.18 | 0.22 | -0.01 | 0.01 | 0.00 | 0.99 | 0.92 | 0.95 | 0.01 | 0.01 | 0.02 | 0.759 | 0.628 | 108.13 | 12.9 |
| 17.5 | 0.21 | 0.20 | 0.25 | 0.01 | 0.02 | 0.00 | 0.94 | 0.95 | 0.93 | 0.00 | 0.01 | -0.02 | 0.771 | 0.612 | 108.48 | 12.2 |
| 18.0 | 0.26 | 0.24 | 0.28 | -0.02 | 0.01 | 0.02 | 0.88 | 0.90 | 0.91 | -0.01 | -0.01 | 0.01 | 0.772 | 0.582 | 106.15 | 11.2 |
| 18.5 | 0.27 | 0.29 | 0.29 | 0.00 | 0.04 | 0.00 | 0.85 | 0.82 | 0.83 | -0.01 | -0.01 | 0.01 | 0.763 | 0.546 | 102.30 | 10.4 |

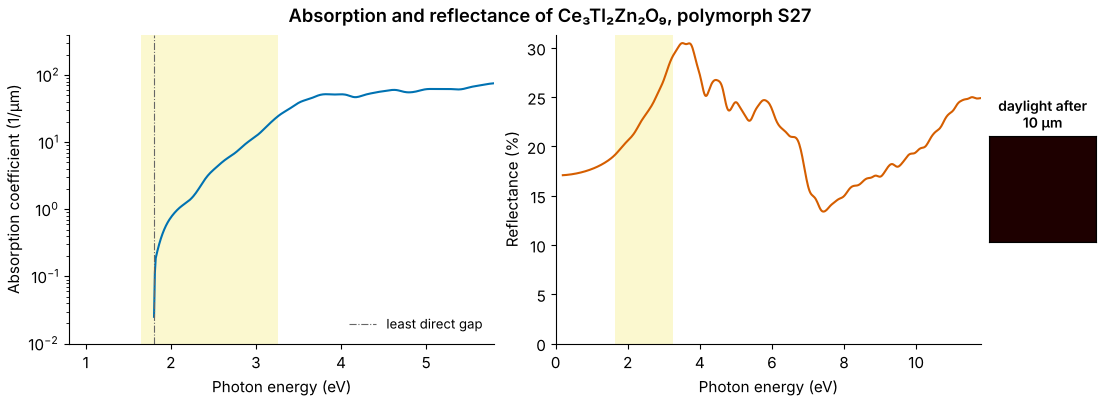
The absorption coefficient of the mean permittivity (left), and the reflectance face on as a mean over polarisations, smoothed by 0.05 eV (middle), moved up by 0.79 eV to HSE06's gap. Yellow marks the visible range. The square is the colour of daylight after 10 µm of the crystal, with no loss to reflection.

Daylight that has passed 10 µm of the crystal has the CIELAB coordinates L* 2, a* 13, b* 3, which is black. With no shift it has L* 0, a* 0, b* 0, which is black. Daylight and the eye are the CIE's standards, D65 and the observer of 1931.

These are the most prominent peaks of the mean ε₂ between bands below 12 eV, after smoothing by 0.1 eV. The shares are those of the transitions within 0.25 eV of each, by the shells on which they start and end.

| Energy (eV) | ε₂ | Largest shares |
| --- | --- | --- |
| 3.72 | 7.09 | O p → Ce f 55% |
| 10.82 | 3.87 | O p → Ce d 35% and O p → O p 10% |

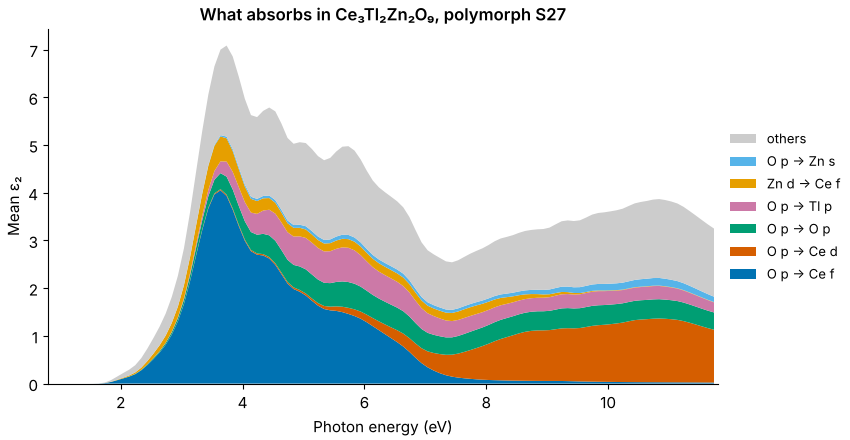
The mean ε₂, moved up by 0.79 eV to HSE06's gap, smoothed by 0.1 eV and split by the shells on which its transitions start and end. The shares are those at the coarser mesh's points, by the states' weights in the atoms' spheres.

#### Energy loss and films

A fast electron loses energy in proportion to −Im(1/ε), which peaks at a plasmon, where ε₁ passes through zero. A peak at which ε₁ stays far from zero comes from transitions between bands, and the main plasmon can lie above the range shown. Local fields, which are left out, move such peaks, and transitions above 30 eV count here only by their static part. The curve is highest near the end of its range, and isn't reliable there, since local fields can damp such a rise strongly and the calculated bands are running out.

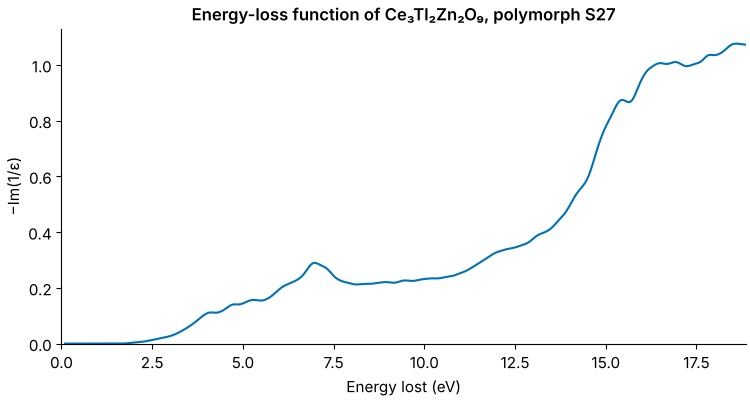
The loss function of the mean permittivity, as fast electrons would see it at small angles, moved up by 0.79 eV to HSE06's gap, smoothed by 0.1 eV.

A free-standing film of thickness d passes the share |(1 − r²) e^(iδ) / (1 − r² e^(2iδ))|² of the light, with r = (√ε − 1)/(√ε + 1) and δ = 2π √ε d/λ. The table gives it in %, for the mean permittivity.

| Wavelength (nm) | 50 nm | 200 nm | 1000 nm |
| --- | --- | --- | --- |
| 193 | 2.1 | 0.0 | 0.0 |
| 248 | 3.5 | 0.0 | 0.0 |
| 355 | 8.8 | 0.0 | 0.0 |
| 405 | 28.4 | 3.2 | 0.0 |
| 486 | 35.3 | 21.1 | 0.7 |
| 589 | 41.5 | 58.6 | 23.7 |
| 656 | 45.8 | 44.4 | 57.7 |
| 1064 | 67.8 | 95.0 | 53.7 |
| 1550 | 81.3 | 53.6 | 83.8 |
| 2500 | 91.8 | 53.1 | 96.0 |

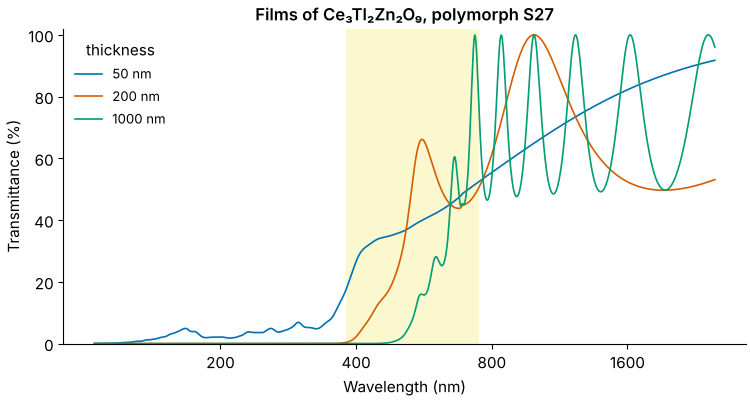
The transmittance of free-standing films of fine grains, with their interference fringes, moved up by 0.79 eV to HSE06's gap. Yellow marks the visible range.

#### Refractive index

Under the gap the principal indices are the roots of the tensor's eigenvalues, and the birefringence is the greatest less the least. The lattice's part, which lowers the index in the infrared, is left out.

| Wavelength (nm) | Least | Middle | Greatest | Mean | Birefringence |
| --- | --- | --- | --- | --- | --- |
| 1064 | 2.430 | 2.478 | 2.504 | 2.471 | 0.074 |
| 1550 | 2.396 | 2.443 | 2.468 | 2.436 | 0.072 |
| 2500 | 2.379 | 2.425 | 2.449 | 2.418 | 0.070 |
| 5000 | 2.371 | 2.417 | 2.441 | 2.410 | 0.070 |

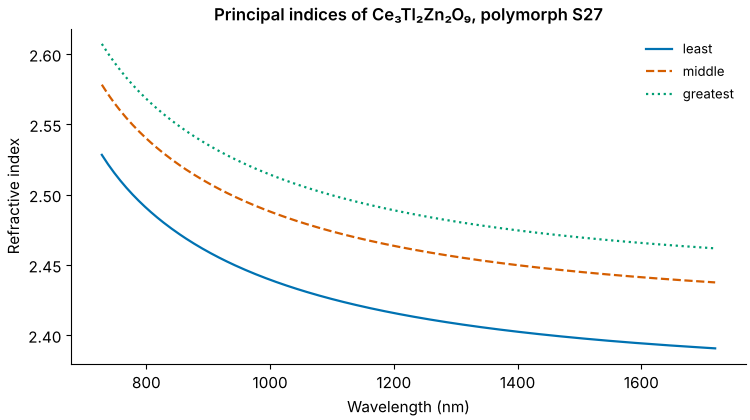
The three principal refractive indices where the crystal doesn't absorb by direct transitions, moved up by 0.79 eV to HSE06's gap. The lattice's part is left out.

Up to 1.35 eV the mean permittivity fits Sellmeier's form n² = 3.4822 + 2.3135 λ²/(λ² − 0.13424), with λ in µm, and misses by 1.5e-04 as a root mean square. From it come the group index, n − λ dn/dλ, and the dispersion of the group velocity, λ³/(2πc²) d²n/dλ². The lattice's part, which turns the dispersion negative in the infrared, is left out.

| Wavelength (nm) | Index | Group index | Dispersion (fs²/mm) |
| --- | --- | --- | --- |
| 1064 | 2.471 | 2.614 | 937 |
| 1550 | 2.436 | 2.495 | 525 |
| 2500 | 2.418 | 2.439 | 293 |

#### Excitons

The gap is indirect, so this is the exciton between the two band edges, and not the one that light makes directly. The band structure's run gave the edges' curvatures along x, y and z, as inverse masses in units of the free electron's: -0.021, 0.829, 0.010 for holes and 0.094, 0.094, 0.010 for electrons. Their means are 0.273 and 0.066, so the reduced mass is μ = 1/(0.273 + 0.066) = 2.953. With the electronic permittivity ε = 5.80, the hydrogen model binds an exciton by 13.606 eV × μ/ε² = 1196 meV, at a radius of 0.529 Å × ε/μ = 1.0 Å. That radius is under 8 Å, the least at which the model is trusted here, so the number only says that the exciton is tightly bound.

#### As a solar absorber

A film of thickness d with a mirror behind it absorbs the share 1 − exp(−2αd) of each energy in the standard spectrum AM1.5G (ASTM G173, 1000 W/m²), which gives its short-circuit current J. Its dark current is taken as the emission of a perfect absorber with its gap of 1.7825 eV, without spin–orbit coupling, at 300 K: J₀ = 2πq (kT)³ (x² + 2x + 2) exp(−x)/(h³c²) = 1.52e-24 mA/cm², with q the electron's charge and x the gap over kT. So a weak edge lowers the current, and isn't allowed to raise the open-circuit voltage, V = kT ln(J/J₀ + 1)/q. The efficiency is the greatest power on the diode's curve, J × V × the fill factor, over the sunlight's. All the sunlight above the gap would give 20.1 mA/cm² and 27.5%, which is Shockley and Queisser's limit. Defects, reflection and transport are left out.

| Thickness (nm) | J (mA/cm²) | Share of the light above the gap (%) | V (V) | Fill factor | Efficiency (%) |
| --- | --- | --- | --- | --- | --- |
| 50 | 5.20 | 26 | 1.460 | 0.912 | 6.9 |
| 100 | 7.65 | 38 | 1.470 | 0.913 | 10.3 |
| 200 | 10.45 | 52 | 1.478 | 0.913 | 14.1 |
| 500 | 14.19 | 71 | 1.486 | 0.913 | 19.3 |
| 1000 | 16.60 | 83 | 1.490 | 0.914 | 22.6 |
| 2000 | 18.25 | 91 | 1.493 | 0.914 | 24.9 |
| 5000 | 19.24 | 96 | 1.494 | 0.914 | 26.3 |

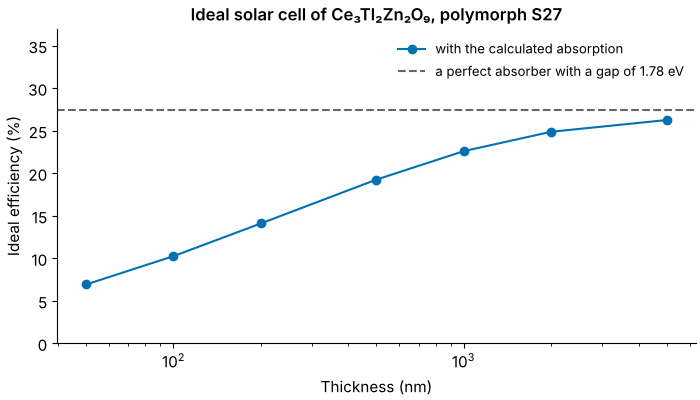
An ideal solar cell's efficiency against the film's thickness, with two passes of the light and a perfect absorber's dark current.

#### Error bars

Each value was found again from the coarser mesh's spectrum, and with the gap raised by its own error bar. Its error bar is the root of the sum of the two changes' squares. That covers the sampling of the Brillouin zone alone. The last column has each value with r²SCAN+rVV10's own gap, and so shows how much it hangs on the functional. Neither covers excitons, local fields or the lattice's motion.

|  | Finer mesh | Coarser mesh | Gap raised by its error bar | ± | With no shift |
| --- | --- | --- | --- | --- | --- |
| Mean electronic permittivity after the shift | 5.795 | 5.774 | 5.695 | 0.102 | 6.651 |
| Least principal permittivity | 5.611 | 5.604 | 5.517 | 0.095 | 6.420 |
| Greatest principal permittivity | 5.944 | 5.902 | 5.839 | 0.113 | 6.841 |
| Mean index at 1064 nm | 2.4710 | 2.4664 | 2.4445 | 0.0269 | – |
| Birefringence at 1064 nm without local fields | 0.0742 | 0.0665 | 0.0724 | 0.0079 | – |
| Energy at which absorption first reaches 1 per µm (eV) | 2.083 | 2.072 | 2.179 | 0.097 | 1.479 |
| Absorption 0.5 eV above the least direct gap (1/µm) | 1.81 | 1.88 | 1.91 | 0.11 | 1.16 |
| Absorption 1 eV above the least direct gap (1/µm) | 7.78 | 7.85 | 8.11 | 0.35 | 5.48 |
| Ideal solar efficiency of a 500 nm film (%) | 19.25 | 19.65 | 17.61 | 1.69 | 22.12 |
| Ideal solar efficiency of a 2 µm film (%) | 24.88 | 25.37 | 22.79 | 2.15 | 28.09 |
| Solar limit of a perfect absorber with the same gap (%) | 27.48 | 27.48 | 25.04 | 2.44 | 31.51 |
| Reflectance at 589 nm (%) | 20.98 | 20.88 | 20.42 | 0.57 | 26.49 |

The error bar of HSE06's gaps is the 0.1160 eV between its two meshes, and covers the mesh alone.

#### Limits

The shift rests on HSE06. Another hybrid can give another gap, which the error bars don't cover.

The exciton's radius is too small for the hydrogen model, so its binding is only a rough size.

Local fields differ between the axes, so they can change the birefringence by far more than its error bar here. A self-consistent response to a field includes them, and this spectrum doesn't.

Gaussians at a few k-points give the absorption just above the edge as separate bumps, and what they spill under the least direct gap is cut from ε₂ but kept in ε₁. So the onset and any thin film's efficiency are rough.

The r²SCAN run that starts HSE06 had not fully settled, which can carry over to HSE06's gap in S27 (P1).

The search for the band edges of S27 (P1) left out the spectrum's 2×2×1 mesh, which has a higher valence top. These are VASP's levels there in r²SCAN+rVV10.

```
 k-point     3 :       0.0000    0.5000    0.0000
  band No.  band energies     occupation
    287       4.2330      2.00000
    288       4.4021      2.00000
    289       5.3551      0.00000
    290       5.3746      0.00000
```

With them the gap is 5.3256 − 4.4021 = 0.923 eV and not 0.995, so HSE06's gap or the shift may be off by about as much.

Further known sources of error: the electrons' incomplete convergence.

